# Simulated properties of Ru5W3O20, polymorph F3 (part 1 of 2)

The nominal charges in Ru5W3O20 are Ru +5, W +5 and O -2. A structure search gave the polymorphs and their orderings their names. “The learned potential” is the interatomic potential of that search. PET-MAD and PET-OMat are open learned potentials, and are named wherever they're used. Our DFT code, like VASP, is a plane-wave DFT code. These logs supplement a report on the compound, whose other calculations supply the inputs that aren't derived here.

F3-1, one ordering of polymorph F3, as relaxed in r²SCAN+rVV10 with no U, in fractional coordinates:
C2; a 10.032, b 14.824, c 4.642, α 90.0, β 117.3, γ 90.0
Ru 2a 0.500 0.953 0.000
Ru 4c 0.257 0.850 0.273
Ru 2b 0.000 0.756 0.500
Ru 2a 0.500 0.747 0.000
W 2a 0.500 0.531 0.000
W 4c 0.237 0.636 0.233
O 4c 0.391 0.849 0.072
O 4c 0.152 0.746 0.964
O 4c 0.365 0.746 0.537
O 4c 0.127 0.551 0.959
O 4c 0.630 0.558 0.442
O 4c 0.368 0.939 0.572
O 4c 0.114 0.659 0.415
O 4c 0.386 0.644 0.068
O 4c 0.128 0.951 0.975
O 4c 0.114 0.840 0.421
Ru has 6 O at 1.83–2.05 Å; W has 6 O at 1.78–2.15 Å.
By those neighbours, the Ru polyhedra share corners and edges with one another and form sheets; the W polyhedra share corners with one another and form chains. All the bonds between cations and anions together form a three-dimensional network.

A calculation below may use another cell or other axes, or relax the structure again.

## Magnetism of Ru5W3O20, polymorph F3

The report has this polymorph's magnetic study, which fixed its Hubbard U as follows.

Our DFT code, linear response in r²SCAN+U, polymorph F3, in a first state, with U in = Ru 4.0 eV, W 4.0 eV, cell repeated 2×1×1
Crystal: 56 atoms, lattice volume = 613.603 Å³
Ru (atom 20 and its equivalents): n₀ = 5.9467, χ₀ = -0.4559 eV⁻¹, χ = -0.1716 eV⁻¹, U = 3.620 eV
Ru (atom 21 and its equivalents): n₀ = 6.0515, χ₀ = -0.3891 eV⁻¹, χ = -0.1607 eV⁻¹, U = 3.635 eV
Ru (atom 22 and its equivalents): n₀ = 6.0018, χ₀ = -0.4414 eV⁻¹, χ = -0.1673 eV⁻¹, U = 3.686 eV
Ru (atom 23 and its equivalents): n₀ = 6.0696, χ₀ = -0.3364 eV⁻¹, χ = -0.1538 eV⁻¹, U = 3.528 eV
Ru (atom 24 and its equivalents): n₀ = 5.9669, χ₀ = -0.4484 eV⁻¹, χ = -0.1683 eV⁻¹, U = 3.687 eV
W (atom 25 and its equivalents): n₀ = 3.5372, χ₀ = -0.4415 eV⁻¹, χ = -0.1783 eV⁻¹, U = 3.346 eV
W (atom 26 and its equivalents): n₀ = 3.5370, χ₀ = -0.4462 eV⁻¹, χ = -0.1800 eV⁻¹, U = 3.314 eV
W (atom 27 and its equivalents): n₀ = 3.5407, χ₀ = -0.4476 eV⁻¹, χ = -0.1803 eV⁻¹, U = 3.314 eV

Our DFT code, linear response in r²SCAN+U, polymorph F3, in the lowest state of that study, with U in = Ru 3.63 eV, W 3.32 eV, cell repeated 2×1×1
Crystal: 56 atoms, lattice volume = 613.603 Å³
Ru (atom 20 and its equivalents): n₀ = 6.1220, χ₀ = -0.4816 eV⁻¹, χ = -0.1577 eV⁻¹, U = 4.232 eV
Ru (atom 21 and its equivalents): n₀ = 6.0461, χ₀ = -0.3979 eV⁻¹, χ = -0.1595 eV⁻¹, U = 3.735 eV
Ru (atom 22 and its equivalents): n₀ = 5.8656, χ₀ = -0.4712 eV⁻¹, χ = -0.1773 eV⁻¹, U = 3.518 eV
Ru (atom 23 and its equivalents): n₀ = 6.0664, χ₀ = -0.3265 eV⁻¹, χ = -0.1510 eV⁻¹, U = 3.558 eV
Ru (atom 24 and its equivalents): n₀ = 6.0462, χ₀ = -0.3969 eV⁻¹, χ = -0.1594 eV⁻¹, U = 3.734 eV
W (atom 25 and its equivalents): n₀ = 3.5642, χ₀ = -0.4441 eV⁻¹, χ = -0.1784 eV⁻¹, U = 3.353 eV
W (atom 26 and its equivalents): n₀ = 3.5605, χ₀ = -0.4492 eV⁻¹, χ = -0.1803 eV⁻¹, U = 3.322 eV
W (atom 27 and its equivalents): n₀ = 3.5603, χ₀ = -0.4492 eV⁻¹, χ = -0.1803 eV⁻¹, U = 3.322 eV

U by element, polymorph F3. The U used comes from the state before the last search, as the mean over that element's sites, and the last column is how far it moves when recalculated in that search's lowest state
element  U used (eV)  from             change (eV)
Ru       3.63         linear response  0.13
W        3.32         linear response  0.01

## The Hubbard U of Ru5W3O20, polymorph F3

Semilocal functionals spread the electrons of a partly filled d or f shell too far, because each electron partly repels itself. DFT+U adds a penalty on fractional occupations of that shell, and its strength U has to come from somewhere. Here it is calculated in two ways, in VASP 6.6.1 with r²SCAN.

The structure is state F3-1 of polymorph F3. These are its lattice vectors in Å, and its atoms with their fractional coordinates:

```
   2.1290    0.0000   -4.1252
  -7.9032    0.0000   -4.1286
  -5.0161    7.4121   -0.0017
1 O 0.1677 0.7604 0.6970
2 O 0.9342 0.1014 0.4928
3 O 0.5736 0.8893 0.4922
4 O 0.5293 0.5425 0.6970
5 O 0.7185 0.3222 0.1012
6 O 0.7471 0.8114 0.1169
7 O 0.3698 0.0717 0.1169
8 O 0.7348 0.6932 0.8773
9 O 0.3584 0.2270 0.3180
10 O 0.9626 0.9694 0.2883
11 O 0.1425 0.4295 0.8773
12 O 0.1039 0.9211 0.9022
13 O 0.3257 0.7422 0.2883
14 O 0.5331 0.0459 0.6800
15 O 0.9186 0.6185 0.4922
16 O 0.1469 0.2741 0.6800
17 O 0.5586 0.4058 0.4928
18 O 0.3826 0.5766 0.1012
19 O 0.7983 0.1767 0.9022
20 O 0.9596 0.4550 0.3180
21 Ru 0.4526 0.5474 0.9052
22 Ru 0.8345 0.8922 0.7008
23 Ru 0.2555 0.2445 0.5111
24 Ru 0.2474 0.7526 0.4947
25 Ru 0.8663 0.4070 0.7008
26 W 0.0305 0.9695 0.0611
27 W 0.6404 0.1269 0.2723
28 W 0.6319 0.6008 0.2723
```

### The U that matches a hybrid functional

A hybrid functional removes part of the same self-interaction error as a U does, with no parameter for each element. So one way to fix U is to ask at which value r²SCAN+U leaves the same moment on the open shell as HSE06 does. That moment measures how far the shell's electrons are shared with its neighbours. All these runs have the cell of 28 atoms, a 3×2×2 k-mesh and a cutoff of 500 eV, so that they can be compared directly. The U has Dudarev's form, in which it stands for U − J, and is the same on every open shell. The runs at U = 0, 2 eV start from free atoms, like that at 4, as not every step away from it settled. Any other run, and HSE06, goes on from its orbitals. The inputs shown are excerpts, and the cycles shown are the last start's last. HSE06 has PRECFOCK = Fast. In the tables of moments, ion 21 is Ru, ion 22 is Ru, ion 23 is Ru, ion 24 is Ru, ion 25 is Ru, ion 26 is W, ion 27 is W, ion 28 is W.

#### r²SCAN+U at U = 0 eV

```
DAV:  18    -0.451051419205E+03   -0.86394E-04   -0.24028E-04  5656   0.113E-01    0.110E-01
DAV:  19    -0.451051442241E+03   -0.23036E-04   -0.20840E-04  5488   0.897E-02
   1 F= -.45105144E+03 E0= -.45105122E+03  d E =-.441890E-03  mag=     1.9997

 magnetization (x)
# of ion       s       p       d       f       tot
   21        0.002  -0.000   0.589  -0.001   0.590
   22       -0.003  -0.000  -0.969   0.002  -0.971
   23        0.006   0.000   1.397   0.000   1.403
   24        0.005   0.001   1.218  -0.000   1.224
   25       -0.003  -0.000  -0.969   0.002  -0.971
   26       -0.001  -0.000   0.005  -0.001   0.004
   27        0.002   0.000   0.014   0.002   0.017
   28        0.002   0.000   0.014   0.002   0.017
```

| Spin | Highest filled level (eV) | Lowest empty level (eV) |
| --- | --- | --- |
| 1 | 6.0138 | 6.3939 |
| 2 | 5.8894 | 6.4531 |

The gap is 6.3939 − (6.0138) = 0.3801 eV.

#### r²SCAN+U at U = 2 eV

```
DAV:  18    -0.435346661847E+03   -0.14510E-03   -0.41007E-04  5768   0.136E-01    0.138E-01
DAV:  19    -0.435346636521E+03    0.25326E-04   -0.97365E-05  3320   0.835E-02
   1 F= -.43534664E+03 E0= -.43534664E+03  d E =-.214478E-08  mag=     2.0000

 magnetization (x)
# of ion       s       p       d       f       tot
   21        0.003  -0.001   0.926  -0.001   0.928
   22       -0.005  -0.001  -1.331   0.001  -1.336
   23        0.007   0.000   1.713   0.000   1.721
   24        0.006   0.001   1.406  -0.000   1.414
   25       -0.005  -0.001  -1.331   0.001  -1.336
   26       -0.000  -0.000   0.009  -0.001   0.008
   27        0.002   0.000   0.014   0.002   0.018
   28        0.002   0.000   0.014   0.002   0.018
```

| Spin | Highest filled level (eV) | Lowest empty level (eV) |
| --- | --- | --- |
| 1 | 5.8457 | 6.6470 |
| 2 | 5.5116 | 6.6696 |

The gap is 6.6470 − (5.8457) = 0.8013 eV.

#### r²SCAN+U at U = 4 eV

```
ENCUT = 500
LASPH = True
LMAXMIX = 6
EDIFF = 2.8e-05
ISMEAR = 0
SIGMA = 0.1
ISPIN = 2
LDAU = True
LDAUTYPE = 2
LDAUL = -1 2 2
LDAUU = 0 4 4
LDAUJ = 0 0 0
METAGGA = R2SCAN
ISTART = 0
ICHARG = 2
```

```
DAV:  20    -0.420461754760E+03   -0.37051E-04   -0.36430E-05  2696   0.499E-02    0.369E-02
DAV:  21    -0.420461764203E+03   -0.94430E-05   -0.29239E-05  2800   0.354E-02
   1 F= -.42046176E+03 E0= -.42046176E+03  d E =-.124477E-09  mag=     2.0000

 magnetization (x)
# of ion       s       p       d       f       tot
   21        0.005  -0.001   1.153  -0.001   1.156
   22       -0.006  -0.001  -1.525   0.001  -1.531
   23        0.008   0.001   1.925   0.000   1.934
   24        0.007   0.002   1.526   0.000   1.535
   25       -0.006  -0.001  -1.525   0.001  -1.531
   26       -0.000  -0.000   0.010  -0.001   0.010
   27        0.002   0.000   0.014   0.002   0.018
   28        0.002   0.000   0.014   0.002   0.018
```

| Spin | Highest filled level (eV) | Lowest empty level (eV) |
| --- | --- | --- |
| 1 | 5.6733 | 6.5422 |
| 2 | 5.3041 | 6.9329 |

The gap is 6.5422 − (5.6733) = 0.8689 eV.

#### r²SCAN+U at U = 6 eV

```
DAV:  11    -0.406266503108E+03    0.22611E-04   -0.25744E-03  5968   0.268E-01    0.164E-01
DAV:  12    -0.406266487823E+03    0.15285E-04   -0.17583E-04  4728   0.102E-01
   1 F= -.40626649E+03 E0= -.40626649E+03  d E =-.335497E-10  mag=     2.0000

 magnetization (x)
# of ion       s       p       d       f       tot
   21        0.006  -0.002   1.324  -0.001   1.328
   22       -0.006  -0.002  -1.635   0.000  -1.643
   23        0.009   0.002   2.103   0.001   2.115
   24        0.008   0.003   1.617   0.000   1.628
   25       -0.006  -0.002  -1.635   0.000  -1.643
   26       -0.000   0.000   0.010  -0.001   0.009
   27        0.002   0.000   0.015   0.001   0.019
   28        0.002   0.000   0.015   0.001   0.019
```

| Spin | Highest filled level (eV) | Lowest empty level (eV) |
| --- | --- | --- |
| 1 | 5.4751 | 6.4037 |
| 2 | 5.1966 | 7.2934 |

The gap is 6.4037 − (5.4751) = 0.9286 eV.

#### r²SCAN+U at U = 8 eV

```
DAV:  12    -0.392705477640E+03   -0.22517E-04   -0.15611E-03  5776   0.192E-01    0.210E-01
DAV:  13    -0.392705485168E+03   -0.75279E-05   -0.10574E-04  3816   0.816E-02
   1 F= -.39270549E+03 E0= -.39270549E+03  d E =-.113966E-11  mag=     2.0000

 magnetization (x)
# of ion       s       p       d       f       tot
   21        0.007  -0.002   1.463  -0.000   1.468
   22       -0.007  -0.002  -1.699  -0.000  -1.708
   23        0.011   0.003   2.277   0.001   2.292
   24        0.008   0.004   1.690   0.001   1.703
   25       -0.007  -0.002  -1.699  -0.000  -1.708
   26        0.000   0.000   0.008  -0.000   0.008
   27        0.003   0.000   0.017   0.001   0.021
   28        0.003   0.000   0.017   0.001   0.021
```

| Spin | Highest filled level (eV) | Lowest empty level (eV) |
| --- | --- | --- |
| 1 | 5.2884 | 6.2522 |
| 2 | 5.1436 | 7.7512 |

The gap is 6.2522 − (5.2884) = 0.9638 eV.

#### r²SCAN+U at U = 10 eV

```
DAV:  13    -0.379751733261E+03   -0.50481E-04   -0.20001E-04  5120   0.862E-02    0.134E-01
DAV:  14    -0.379751754058E+03   -0.20798E-04   -0.42230E-05  2608   0.570E-02
   1 F= -.37975175E+03 E0= -.37975175E+03  d E =-.816078E-11  mag=     2.0000

 magnetization (x)
# of ion       s       p       d       f       tot
   21        0.008  -0.001   1.581  -0.000   1.588
   22       -0.007  -0.003  -1.740  -0.001  -1.751
   23        0.012   0.005   2.461   0.002   2.480
   24        0.009   0.005   1.751   0.001   1.766
   25       -0.007  -0.003  -1.740  -0.001  -1.751
   26       -0.000   0.000   0.005  -0.000   0.005
   27        0.003  -0.000   0.018   0.001   0.022
   28        0.003  -0.000   0.018   0.001   0.022
```

| Spin | Highest filled level (eV) | Lowest empty level (eV) |
| --- | --- | --- |
| 1 | 5.1832 | 6.1246 |
| 2 | 5.1202 | 8.2647 |

The gap is 6.1246 − (5.1832) = 0.9414 eV.

#### HSE06

```
ENCUT = 500
LASPH = True
LMAXMIX = 6
EDIFF = 0.000112
ISMEAR = 0
SIGMA = 0.1
ISPIN = 2
GGA = PE
LHFCALC = True
HFSCREEN = 0.20787
PRECFOCK = Fast
ISTART = 1
ICHARG = 0
```

```
DAV:   4    -0.278971706752E+03   -0.11064E-03   -0.41366E-04  4104   0.913E-02    0.215E-01
DAV:   5    -0.278971720861E+03   -0.14109E-04   -0.58537E-05  2464   0.685E-02
   1 F= -.27897172E+03 E0= -.27897172E+03  d E =-.172923E-13  mag=     2.0000

 magnetization (x)
# of ion       s       p       d       f       tot
   21        0.003  -0.001   0.848  -0.001   0.848
   22       -0.004  -0.002  -1.301   0.002  -1.305
   23        0.006   0.001   1.679  -0.000   1.686
   24        0.006   0.003   1.403  -0.000   1.411
   25       -0.004  -0.002  -1.301   0.002  -1.305
   26       -0.002  -0.000   0.006  -0.001   0.004
   27        0.001   0.000   0.013   0.002   0.016
   28        0.001   0.000   0.013   0.002   0.016
```

| Spin | Highest filled level (eV) | Lowest empty level (eV) |
| --- | --- | --- |
| 1 | 5.3350 | 6.6887 |
| 2 | 4.9792 | 6.7158 |

The gap is 6.6887 − (5.3350) = 1.3537 eV.

#### Matching

HSE06's gap is 1.3537 eV, and the scan's gaps run from 0.3801 to 0.9638 eV. No two neighbouring runs with a gap and HSE06's spin state lie on either side of it, so the gap fixes no U.

The gap reaches half of HSE06's at U = 0 + 2 × (0.6768 − 0.3801) / (0.8013 − 0.3801) = 1.41 eV. No shell that gets a U is given a lower one, so that the crystal stays clearly an insulator, as it is in HSE06.

Ru's mean moment is 1.3064 μB in HSE06, and 1.0284 and 1.3414 at U = 0 and 2 eV. So U = 0 + 2 × (1.3064 − 1.0284) / (1.3414 − 1.0284) = 1.78 eV. Atom by atom the same working gives 1.54, 1.83, 1.78, 1.97, 1.83, and those that match have a standard deviation of 0.14 eV. The moment changes by 0.1565 μB per eV there, so its last printed digit is worth 0.01 eV. In quadrature these give ± 0.14 eV, which is numerical only.

Every W has under 0.3 μB in HSE06, which is too little to match.

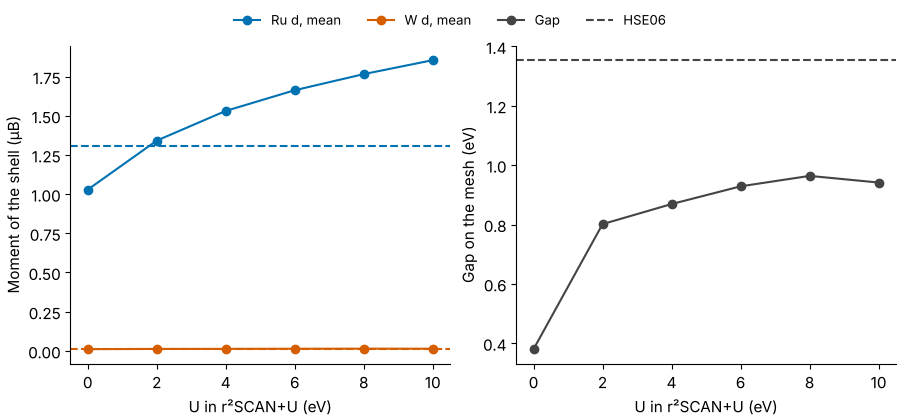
The open shell's moment (left) and the gap (right) in r²SCAN+U against U. The dashed lines are HSE06's values on the same cell and k-mesh.

### Linear response

The exact energy is straight between whole numbers of electrons, and a semilocal functional's is curved. DFT+U assumes that the same should hold for one shell. Linear response measures that curvature. The levels of one atom's shell are lowered by a small amount α, and the shell's electrons N are counted. With the density held the answer is χ₀ = dN/dα, which comes from the orbitals mixing anew, and in a metal also from their refilling. Once the density is self-consistent it is χ, which the electrons' repulsion has made smaller. Then U = 1/χ − 1/χ₀. In VASP the shift is LDAUTYPE = 3, whose LDAUU and LDAUJ lower the two spins' levels. It can't be joined with a U, so the state that answers is plain r²SCAN's. A meta-GGA's potential depends on the kinetic-energy density too, so that is held along with the density. The occupation matrices are held with them, which is why the bare count is read from the table of charges. Only the shifted atom's own answer is inverted, and not the matrix over all sites.

#### Ru (atom 23), in a cell of 28 atoms

The cell is the primitive one, which puts the shifted atom's nearest image 4.64 Å away, and the k-mesh is 4×2×2. The shifted atom is made a species of its own, so these outputs number the ions anew, with it as ion 1. Of the other Ru, ion 25 lies 5.06 Å from it, ion 26 lies 3.5 Å from it, ion 27 lies 4.46 Å from it, ion 28 lies 3.5 Å from it.

The main lines of the ground state's input and its cycles, both from its last start if it needed several, the shell's occupation matrix for each spin, and the charges and moments:

```
ENCUT = 500
LASPH = True
LMAXMIX = 6
EDIFF = 5.6e-07
ISMEAR = 0
SIGMA = 0.03
ISPIN = 2
METAGGA = R2SCAN
LDAU = True
LDAUTYPE = 3
LDAUL = 2 -1 -1 2
LDAUU = 0 0 0 0
LDAUJ = 0 0 0 0
ISTART = 0
ICHARG = 2
```

```
       N       E                     dE             d eps       ncg     rms          rms(c)
DAV:   1     0.342392699241E+04    0.34239E+04   -0.14297E+05  6080   0.178E+03
DAV:   2    -0.185494109200E+03   -0.36094E+04   -0.34577E+04  8132   0.986E+02
DAV:   3    -0.608273303022E+03   -0.42278E+03   -0.40942E+03  9456   0.308E+02
DAV:   4    -0.629625602990E+03   -0.21352E+02   -0.20502E+02  9176   0.737E+01
DAV:   5    -0.631222884149E+03   -0.15973E+01   -0.15324E+01  9528   0.175E+01
DAV:   6    -0.631414289154E+03   -0.19141E+00   -0.18483E+00  9512   0.490E+00    0.953E+01
DAV:   7    -0.461207267476E+03    0.17021E+03   -0.77372E+01  9504   0.477E+01    0.824E+01
DAV:   8    -0.450297413191E+03    0.10910E+02   -0.69858E+01  8512   0.429E+01    0.607E+01
DAV:   9    -0.462409605725E+03   -0.12112E+02   -0.50821E+01  9768   0.586E+01    0.306E+01
DAV:  10    -0.451552266226E+03    0.10857E+02   -0.14827E+01  8600   0.252E+01    0.135E+01
DAV:  11    -0.451004985156E+03    0.54728E+00   -0.70314E+00  8712   0.133E+01    0.498E+00
DAV:  12    -0.451025996807E+03   -0.21012E-01   -0.79942E-01  9368   0.566E+00    0.488E+00
DAV:  13    -0.451020902773E+03    0.50940E-02   -0.11218E-01  8552   0.216E+00    0.285E+00
DAV:  14    -0.451047871262E+03   -0.26968E-01   -0.89038E-02  8632   0.189E+00    0.194E+00
DAV:  15    -0.451045518744E+03    0.23525E-02   -0.74739E-02  8512   0.180E+00    0.665E-01
DAV:  16    -0.451046096677E+03   -0.57793E-03   -0.10021E-02  8784   0.564E-01    0.307E-01
DAV:  17    -0.451045984232E+03    0.11244E-03   -0.21323E-03  8264   0.218E-01    0.155E-01
DAV:  18    -0.451046088668E+03   -0.10444E-03   -0.28585E-04  9168   0.115E-01    0.130E-01
DAV:  19    -0.451046112072E+03   -0.23404E-04   -0.21003E-04  8544   0.869E-02    0.473E-02
DAV:  20    -0.451046123247E+03   -0.11175E-04   -0.46528E-05  9072   0.430E-02    0.227E-02
DAV:  21    -0.451046120243E+03    0.30048E-05   -0.86378E-06  8384   0.240E-02    0.109E-02
DAV:  22    -0.451046120198E+03    0.44507E-07   -0.35392E-06  6768   0.105E-02
   1 F= -.45104612E+03 E0= -.45104612E+03  d E =-.959349E-07  mag=     2.0000
```

```
spin component  1
  0.4116  0.1093  0.0000  0.0000  0.0000
  0.1093  0.7913  0.0000  0.0000 -0.0000
  0.0000  0.0000  0.4786 -0.1853  0.0005
  0.0000  0.0000 -0.1853  0.7361 -0.0056
  0.0000 -0.0000  0.0005 -0.0056  0.8185
spin component  2
  0.3677  0.0105  0.0000  0.0000 -0.0000
  0.0105  0.4189  0.0000  0.0000 -0.0000
  0.0000  0.0000  0.3425 -0.0052 -0.0190
  0.0000  0.0000 -0.0052  0.3662 -0.0173
 -0.0000 -0.0000 -0.0190 -0.0173  0.3333
```

```
 total charge
# of ion       s       p       d       f       tot
    1        2.175   6.314   5.013   0.108  13.610
   25        2.171   6.300   5.118   0.110  13.699
   26        2.170   6.296   5.071   0.101  13.638
   27        2.160   6.262   5.092   0.087  13.601
   28        2.170   6.296   5.071   0.101  13.638

 magnetization (x)
# of ion       s       p       d       f       tot
    1        0.006   0.000   1.402   0.000   1.408
   25        0.002  -0.000   0.590  -0.001   0.591
   26       -0.003  -0.000  -0.971   0.002  -0.973
   27        0.005   0.001   1.219  -0.000   1.225
   28       -0.003  -0.000  -0.971   0.002  -0.973
```

The two traces add to 3.2361 + 1.8286 = 5.0647 d electrons. The table of charges is a slightly different projection, and has 5.013. A run with the density held has this input, and a self-consistent one ICHARG = 1 in place of 11:

```
ENCUT = 500
LASPH = True
LMAXMIX = 6
EDIFF = 5.6e-07
ISMEAR = 0
SIGMA = 0.03
ISPIN = 2
METAGGA = R2SCAN
LDAU = True
LDAUTYPE = 3
LDAUL = 2 -1 -1 2
LDAUU = 0.1 0.0 0.0 0.0
LDAUJ = 0.1 0.0 0.0 0.0
ISTART = 1
ICHARG = 11
```

With the density held, and LDAUU = 0 and LDAUJ = 0, which should give back the ground state:

```
DAV:   5    -0.451046119822E+03   -0.36052E-08   -0.33667E-08  3168   0.125E-03
DAV:   6    -0.451046119824E+03   -0.14807E-08   -0.19788E-08  3168   0.896E-04
   1 F= -.45104612E+03 E0= -.45104612E+03  d E =-.950657E-07  mag=     2.0000

 total charge
# of ion       s       p       d       f       tot
    1        2.175   6.314   5.013   0.108  13.610
   25        2.171   6.300   5.119   0.110  13.699
   26        2.170   6.296   5.070   0.101  13.638
   27        2.160   6.262   5.092   0.087  13.601
   28        2.170   6.296   5.070   0.101  13.638

 magnetization (x)
# of ion       s       p       d       f       tot
    1        0.006   0.000   1.402   0.000   1.408
   25        0.002  -0.000   0.590  -0.001   0.591
   26       -0.003  -0.000  -0.971   0.002  -0.973
   27        0.005   0.001   1.219  -0.000   1.225
   28       -0.003  -0.000  -0.971   0.002  -0.973
```

With the density held, and LDAUU = 0.1 and LDAUJ = 0.1:

```
DAV:   5    -0.451555668588E+03   -0.46592E-07   -0.46189E-07  3224   0.352E-03
DAV:   6    -0.451555668614E+03   -0.25473E-07   -0.26002E-07  3168   0.274E-03
   1 F= -.45155567E+03 E0= -.45155567E+03  d E =-.977003E-07  mag=     2.0000

 total charge
# of ion       s       p       d       f       tot
    1        2.175   6.314   5.074   0.108  13.671
   25        2.171   6.300   5.116   0.110  13.697
   26        2.170   6.295   5.061   0.101  13.628
   27        2.160   6.262   5.088   0.087  13.597
   28        2.170   6.295   5.061   0.101  13.628

 magnetization (x)
# of ion       s       p       d       f       tot
    1        0.006   0.000   1.379   0.000   1.385
   25        0.002  -0.000   0.591  -0.001   0.592
   26       -0.004  -0.000  -0.968   0.002  -0.970
   27        0.005   0.001   1.221  -0.000   1.227
   28       -0.004  -0.000  -0.968   0.002  -0.970
```

With the density held, and LDAUU = -0.1 and LDAUJ = -0.1:

```
DAV:   5    -0.450542726614E+03   -0.52227E-07   -0.52214E-07  3296   0.359E-03
DAV:   6    -0.450542726644E+03   -0.30032E-07   -0.29824E-07  3168   0.302E-03
   1 F= -.45054273E+03 E0= -.45054273E+03  d E =-.175634E-06  mag=     2.0000

 total charge
# of ion       s       p       d       f       tot
    1        2.175   6.315   4.952   0.108  13.549
   25        2.171   6.300   5.121   0.110  13.702
   26        2.170   6.296   5.080   0.101  13.647
   27        2.160   6.262   5.095   0.087  13.604
   28        2.170   6.296   5.080   0.101  13.647

 magnetization (x)
# of ion       s       p       d       f       tot
    1        0.006   0.000   1.424   0.000   1.430
   25        0.002  -0.000   0.589  -0.001   0.590
   26       -0.003  -0.000  -0.973   0.002  -0.976
   27        0.005   0.001   1.218  -0.000   1.224
   28       -0.003  -0.000  -0.973   0.002  -0.976
```

Self-consistent, with LDAUU = 0.1 and LDAUJ = 0.1:

```
DAV:   9    -0.451553227194E+03    0.12508E-06   -0.21932E-07  3168   0.258E-03    0.122E-03
DAV:  10    -0.451553227206E+03   -0.11518E-07   -0.82573E-08  3168   0.235E-03
   1 F= -.45155323E+03 E0= -.45155323E+03  d E =-.103981E-06  mag=     2.0000

spin component  1
  0.4123  0.1092  0.0000  0.0000  0.0000
  0.1092  0.7916  0.0000  0.0000 -0.0000
  0.0000  0.0000  0.4793 -0.1851  0.0005
  0.0000  0.0000 -0.1851  0.7365 -0.0056
  0.0000 -0.0000  0.0005 -0.0056  0.8189
spin component  2
  0.3688  0.0111  0.0000  0.0000 -0.0000
  0.0111  0.4223  0.0000  0.0000 -0.0000
  0.0000  0.0000  0.3439 -0.0059 -0.0190
  0.0000  0.0000 -0.0059  0.3685 -0.0174
 -0.0000 -0.0000 -0.0190 -0.0174  0.3355
```

The traces are 3.2386 + 1.8390 = 5.0776.

Self-consistent, with LDAUU = -0.1 and LDAUJ = -0.1:

```
DAV:   9    -0.450540298225E+03   -0.14113E-06   -0.22038E-07  3168   0.265E-03    0.134E-03
DAV:  10    -0.450540298214E+03    0.10237E-07   -0.80829E-08  3168   0.224E-03
   1 F= -.45054030E+03 E0= -.45054030E+03  d E =-.861816E-07  mag=     2.0000

spin component  1
  0.4109  0.1094  0.0000  0.0000  0.0000
  0.1094  0.7911  0.0000  0.0000 -0.0000
  0.0000  0.0000  0.4779 -0.1856  0.0005
  0.0000  0.0000 -0.1856  0.7358 -0.0057
  0.0000 -0.0000  0.0005 -0.0057  0.8181
spin component  2
  0.3666  0.0099  0.0000  0.0000 -0.0000
  0.0099  0.4155  0.0000  0.0000 -0.0000
  0.0000  0.0000  0.3412 -0.0046 -0.0189
  0.0000  0.0000 -0.0046  0.3638 -0.0172
 -0.0000 -0.0000 -0.0189 -0.0172  0.3310
```

The traces are 3.2338 + 1.8181 = 5.0519.

With the density held, and LDAUU = 0.05 and LDAUJ = 0.05:

```
DAV:   5    -0.451300122044E+03   -0.31792E-07   -0.31586E-07  3168   0.250E-03
DAV:   6    -0.451300122061E+03   -0.17510E-07   -0.18011E-07  3168   0.254E-03
   1 F= -.45130012E+03 E0= -.45130012E+03  d E =-.763902E-07  mag=     2.0000

 total charge
# of ion       s       p       d       f       tot
    1        2.175   6.314   5.043   0.108  13.641
   25        2.171   6.300   5.117   0.110  13.698
   26        2.170   6.295   5.066   0.101  13.633
   27        2.160   6.262   5.090   0.087  13.599
   28        2.170   6.295   5.066   0.101  13.633

 magnetization (x)
# of ion       s       p       d       f       tot
    1        0.006   0.000   1.391   0.000   1.397
   25        0.002  -0.000   0.590  -0.001   0.591
   26       -0.004  -0.000  -0.969   0.002  -0.971
   27        0.005   0.001   1.220  -0.000   1.226
   28       -0.004  -0.000  -0.969   0.002  -0.971
```

With the density held, and LDAUU = -0.05 and LDAUJ = -0.05:

```
DAV:   5    -0.450793656393E+03   -0.35168E-07   -0.35391E-07  3168   0.253E-03
DAV:   6    -0.450793656414E+03   -0.20565E-07   -0.20505E-07  3168   0.282E-03
   1 F= -.45079366E+03 E0= -.45079366E+03  d E =-.127897E-06  mag=     2.0000

 total charge
# of ion       s       p       d       f       tot
    1        2.175   6.315   4.982   0.108  13.580
   25        2.171   6.300   5.120   0.110  13.700
   26        2.170   6.296   5.075   0.101  13.643
   27        2.160   6.262   5.093   0.087  13.602
   28        2.170   6.296   5.075   0.101  13.643

 magnetization (x)
# of ion       s       p       d       f       tot
    1        0.006   0.000   1.414   0.000   1.420
   25        0.002  -0.000   0.589  -0.001   0.590
   26       -0.003  -0.000  -0.972   0.002  -0.974
   27        0.005   0.001   1.218  -0.000   1.224
   28       -0.003  -0.000  -0.972   0.002  -0.974
```

Self-consistent, with LDAUU = 0.05 and LDAUJ = 0.05:

```
DAV:   9    -0.451299512446E+03    0.64589E-07   -0.80350E-08  3168   0.197E-03    0.728E-04
DAV:  10    -0.451299512431E+03    0.14887E-07   -0.39976E-08  3160   0.140E-03
   1 F= -.45129951E+03 E0= -.45129951E+03  d E =-.990729E-07  mag=     2.0000

spin component  1
  0.4120  0.1093  0.0000  0.0000  0.0000
  0.1093  0.7914  0.0000  0.0000 -0.0000
  0.0000  0.0000  0.4789 -0.1852  0.0005
  0.0000  0.0000 -0.1852  0.7363 -0.0056
  0.0000 -0.0000  0.0005 -0.0056  0.8187
spin component  2
  0.3682  0.0108  0.0000  0.0000 -0.0000
  0.0108  0.4206  0.0000  0.0000 -0.0000
  0.0000  0.0000  0.3432 -0.0056 -0.0190
  0.0000  0.0000 -0.0056  0.3673 -0.0173
 -0.0000 -0.0000 -0.0190 -0.0173  0.3344
```

The traces are 3.2373 + 1.8337 = 5.0710.

Self-consistent, with LDAUU = -0.05 and LDAUJ = -0.05:

```
DAV:   9    -0.450793048123E+03   -0.47989E-07   -0.82703E-08  3168   0.194E-03    0.855E-04
DAV:  10    -0.450793048130E+03   -0.69813E-08   -0.41887E-08  3160   0.143E-03
   1 F= -.45079305E+03 E0= -.45079305E+03  d E =-.901848E-07  mag=     2.0000

spin component  1
  0.4113  0.1094  0.0000  0.0000  0.0000
  0.1094  0.7912  0.0000  0.0000 -0.0000
  0.0000  0.0000  0.4782 -0.1855  0.0005
  0.0000  0.0000 -0.1855  0.7359 -0.0056
  0.0000 -0.0000  0.0005 -0.0056  0.8183
spin component  2
  0.3671  0.0102  0.0000  0.0000 -0.0000
  0.0102  0.4172  0.0000  0.0000 -0.0000
  0.0000  0.0000  0.3419 -0.0049 -0.0189
  0.0000  0.0000 -0.0049  0.3650 -0.0172
 -0.0000 -0.0000 -0.0189 -0.0172  0.3321
```

The traces are 3.2349 + 1.8233 = 5.0582.

With the density held, and LDAUU = 0.1 and LDAUJ = -0.1:

```
DAV:   5    -0.451189931983E+03   -0.49036E-07   -0.49329E-07  3296   0.355E-03
DAV:   6    -0.451189932010E+03   -0.27208E-07   -0.28027E-07  3168   0.290E-03
   1 F= -.45118993E+03 E0= -.45118993E+03  d E =-.545066E-07  mag=     2.0000

 total charge
# of ion       s       p       d       f       tot
    1        2.175   6.314   4.990   0.108  13.588
   25        2.171   6.300   5.120   0.110  13.700
   26        2.170   6.296   5.073   0.101  13.640
   27        2.160   6.262   5.093   0.087  13.602
   28        2.170   6.296   5.073   0.101  13.640

 magnetization (x)
# of ion       s       p       d       f       tot
    1        0.006   0.000   1.463   0.000   1.469
   25        0.002  -0.000   0.587  -0.001   0.588
   26       -0.004  -0.000  -0.980   0.002  -0.982
   27        0.005   0.001   1.216  -0.000   1.222
   28       -0.004  -0.000  -0.980   0.002  -0.982
```

With the density held, and LDAUU = -0.1 and LDAUJ = 0.1:

```
DAV:   5    -0.450908463230E+03   -0.49400E-07   -0.49073E-07  3224   0.356E-03
DAV:   6    -0.450908463258E+03   -0.27470E-07   -0.27799E-07  3168   0.286E-03
   1 F= -.45090846E+03 E0= -.45090846E+03  d E =-.416336E-06  mag=     2.0000

 total charge
# of ion       s       p       d       f       tot
    1        2.175   6.314   5.036   0.108  13.633
   25        2.171   6.300   5.118   0.110  13.698
   26        2.170   6.296   5.068   0.101  13.635
   27        2.160   6.262   5.090   0.087  13.599
   28        2.170   6.296   5.068   0.101  13.635

 magnetization (x)
# of ion       s       p       d       f       tot
    1        0.006   0.000   1.341   0.000   1.347
   25        0.002  -0.000   0.592  -0.001   0.593
   26       -0.003  -0.000  -0.961   0.002  -0.963
   27        0.005   0.001   1.222  -0.000   1.229
   28       -0.003  -0.000  -0.961   0.002  -0.963
```

Self-consistent, with LDAUU = 0.1 and LDAUJ = -0.1:

```
DAV:   9    -0.451191331168E+03   -0.11131E-06   -0.89279E-07  3464   0.509E-03    0.251E-03
DAV:  10    -0.451191331100E+03    0.67797E-07   -0.26883E-07  3168   0.375E-03
   1 F= -.45119133E+03 E0= -.45119133E+03  d E =-.138179E-07  mag=     2.0000

spin component  1
  0.4197  0.1089  0.0000  0.0000  0.0000
  0.1089  0.7987  0.0000  0.0000 -0.0000
  0.0000  0.0000  0.4879 -0.1839  0.0011
  0.0000  0.0000 -0.1839  0.7432 -0.0043
  0.0000 -0.0000  0.0011 -0.0043  0.8264
spin component  2
  0.3632  0.0072  0.0000  0.0000 -0.0000
  0.0072  0.4020  0.0000  0.0000 -0.0000
  0.0000  0.0000  0.3367 -0.0020 -0.0190
  0.0000  0.0000 -0.0020  0.3556 -0.0168
 -0.0000 -0.0000 -0.0190 -0.0168  0.3234
```

The traces are 3.2759 + 1.7809 = 5.0568.

Self-consistent, with LDAUU = -0.1 and LDAUJ = 0.1:

```
DAV:   9    -0.450910053225E+03   -0.41079E-06   -0.10746E-06  3880   0.599E-03    0.312E-03
DAV:  10    -0.450910053400E+03   -0.17465E-06   -0.34161E-07  3184   0.440E-03
   1 F= -.45091005E+03 E0= -.45091005E+03  d E =-.133540E-05  mag=     2.0000

spin component  1
  0.4035  0.1095  0.0000  0.0000  0.0000
  0.1095  0.7826  0.0000  0.0000 -0.0000
  0.0000  0.0000  0.4690 -0.1863 -0.0000
  0.0000  0.0000 -0.1863  0.7281 -0.0073
  0.0000 -0.0000 -0.0000 -0.0073  0.8090
spin component  2
  0.3723  0.0143  0.0000  0.0000 -0.0000
  0.0143  0.4375  0.0000  0.0000 -0.0000
  0.0000  0.0000  0.3488 -0.0090 -0.0189
  0.0000  0.0000 -0.0090  0.3778 -0.0177
 -0.0000 -0.0000 -0.0189 -0.0177  0.3442
```

The traces are 3.1922 + 1.8806 = 5.0728.

For shifts of ±0.1 eV, χ₀ = (5.074 − 4.952) / 0.2 = 0.61000 and χ = (5.0776 − 5.0519) / 0.2 = 0.12850 electrons per eV. So U = 1/χ − 1/χ₀ = 7.78 − 1.64 = 6.14 eV, which the rounding of the printed numbers leaves uncertain by 0.04.

The energy falls by Nα + χα²/2, so the last cycles' energies give the same quantities by another road: χ₀ = (2 × (-451.0461198) − (-451.5556686) − (-450.5427266)) / 0.1² = 0.61556, and χ = (2 × (-451.0461202) − (-451.5532272) − (-450.5402982)) / 0.1² = 0.12850. From these U = 6.16 eV.

For shifts of ±0.05 eV, χ₀ = (5.043 − 4.982) / 0.1 = 0.61000 and χ = (5.0710 − 5.0582) / 0.1 = 0.12800 electrons per eV. So U = 1/χ − 1/χ₀ = 7.81 − 1.64 = 6.17 eV, which the rounding of the printed numbers leaves uncertain by 0.08.

The energy falls by Nα + χα²/2, so the last cycles' energies give the same quantities by another road: χ₀ = (2 × (-451.0461198) − (-451.3001221) − (-450.7936564)) / 0.05² = 0.61553, and χ = (2 × (-451.0461202) − (-451.2995124) − (-450.7930481)) / 0.05² = 0.12807. From these U = 6.18 eV.

For Hund's J the two spins are counted apart. With the density held they are half the sum and half the difference of the charge and the moment.

| Run | Lowering of ↑ (eV) | Of ↓ (eV) | ↑ electrons | ↓ electrons |
| --- | --- | --- | --- | --- |
| bare | 0.1 | 0.1 | 3.2265 | 1.8475 |
| bare | -0.1 | -0.1 | 3.1880 | 1.7640 |
| bare | 0.1 | -0.1 | 3.2265 | 1.7635 |
| bare | -0.1 | 0.1 | 3.1885 | 1.8475 |
| screened | 0.1 | 0.1 | 3.2386 | 1.8390 |
| screened | -0.1 | -0.1 | 3.2338 | 1.8181 |
| screened | 0.1 | -0.1 | 3.2759 | 1.7809 |
| screened | -0.1 | 0.1 | 3.1922 | 1.8806 |

Half the sum of the two kinds of shift's slopes is the answer to ↑ alone, and half their difference that to ↓ alone. With a row for each spin that answers and a column for each that is shifted, χ₀ = [[0.1913, 0.0012], [-0.0012, 0.4187]] and χ = [[0.2212, -0.1972], [-0.1970, 0.3015]]. Then f = χ⁻¹ − χ₀⁻¹ = [[5.60, 7.10], [7.06, 5.56]] eV, and J = (f↑↓ + f↓↑ − f↑↑ − f↓↓) / 4 = 0.75 eV. With no numerical error f↑↓ and f↓↑ would be equal. That formula weighs the two spins equally. Under opposite shifts they really change by a = 0.4185 and b = -0.4985 per eV, and with those weights J = −((f↑↑ − f↓↑)a + (f↑↓ − f↓↓)b) / (2(a − b)) = 0.75 eV. The latter is the one quoted, and moving the printed numbers at random by their rounding moves it by 0.008 eV.

#### Ru (atom 23), in a cell of 56 atoms

The cell is the primitive one repeated 2×1×1, which puts the shifted atom's nearest image 8.92 Å away, and the k-mesh is 2×2×2. The shifted atom is made a species of its own, so these outputs number the ions anew, with it as ion 1. Of the other Ru, ion 48 lies 5.06 Å from it, ion 49 lies 3.5 Å from it, ion 50 lies 4.46 Å from it, ion 51 lies 3.61 Å from it, ion 52 lies 5.06 Å from it, ion 53 lies 3.61 Å from it, ion 54 lies 4.64 Å from it, ion 55 lies 6.42 Å from it, ion 56 lies 3.5 Å from it.

The main lines of the ground state's input and its cycles, both from its last start if it needed several, the shell's occupation matrix for each spin, and the charges and moments:

```
ENCUT = 500
LASPH = True
LMAXMIX = 6
EDIFF = 1.12e-06
ISMEAR = 0
SIGMA = 0.03
ISPIN = 2
METAGGA = R2SCAN
LDAU = True
LDAUTYPE = 3
LDAUL = 2 -1 -1 2
LDAUU = 0 0 0 0
LDAUJ = 0 0 0 0
ISTART = 0
ICHARG = 2
```

```
       N       E                     dE             d eps       ncg     rms          rms(c)
DAV:   1     0.693713786368E+04    0.69371E+04   -0.28620E+05  9744   0.179E+03
DAV:   2    -0.326712652296E+03   -0.72639E+04   -0.69566E+04 12808   0.992E+02
DAV:   3    -0.120902441910E+04   -0.88231E+03   -0.85274E+03 15056   0.316E+02
DAV:   4    -0.125827082523E+04   -0.49246E+02   -0.47279E+02 14488   0.791E+01
DAV:   5    -0.126232536031E+04   -0.40545E+01   -0.39048E+01 15288   0.198E+01
DAV:   6    -0.126281197553E+04   -0.48662E+00   -0.47124E+00 15264   0.569E+00    0.135E+02
DAV:   7    -0.922413197680E+03    0.34040E+03   -0.15400E+02 15160   0.477E+01    0.116E+02
DAV:   8    -0.900437520631E+03    0.21976E+02   -0.13785E+02 13480   0.426E+01    0.861E+01
DAV:   9    -0.926407557103E+03   -0.25970E+02   -0.10407E+02 15688   0.603E+01    0.435E+01
DAV:  10    -0.903320240724E+03    0.23087E+02   -0.30996E+01 13728   0.263E+01    0.190E+01
DAV:  11    -0.901995824727E+03    0.13244E+01   -0.15408E+01 13680   0.140E+01    0.696E+00
DAV:  12    -0.902052290395E+03   -0.56466E-01   -0.17871E+00 14904   0.595E+00    0.706E+00
DAV:  13    -0.902034127501E+03    0.18163E-01   -0.26760E-01 13616   0.245E+00    0.407E+00
DAV:  14    -0.902095935599E+03   -0.61808E-01   -0.20905E-01 13944   0.201E+00    0.296E+00
DAV:  15    -0.902090088990E+03    0.58466E-02   -0.14618E-01 13448   0.177E+00    0.131E+00
DAV:  16    -0.902093306377E+03   -0.32174E-02   -0.24618E-02 14048   0.665E-01    0.538E-01
DAV:  17    -0.902093062971E+03    0.24341E-03   -0.38565E-03 13304   0.246E-01    0.238E-01
DAV:  18    -0.902093261337E+03   -0.19837E-03   -0.58929E-04 14480   0.127E-01    0.221E-01
DAV:  19    -0.902093345002E+03   -0.83665E-04   -0.43192E-04 13512   0.794E-02    0.740E-02
DAV:  20    -0.902093378679E+03   -0.33677E-04   -0.18978E-04 14376   0.679E-02    0.479E-02
DAV:  21    -0.902093380028E+03   -0.13482E-05   -0.42956E-05 13824   0.359E-02    0.221E-02
DAV:  22    -0.902093378048E+03    0.19791E-05   -0.12114E-05 12192   0.144E-02    0.109E-02
DAV:  23    -0.902093375717E+03    0.23317E-05   -0.14361E-06  5760   0.808E-03    0.595E-03
DAV:  24    -0.902093374778E+03    0.93905E-06   -0.13958E-06  5600   0.552E-03
   1 F= -.90209337E+03 E0= -.90209337E+03  d E =-.190265E-06  mag=     4.0000
```

```
spin component  1
  0.4116  0.1093 -0.0001  0.0000 -0.0000
  0.1093  0.7913 -0.0000  0.0000  0.0000
 -0.0001 -0.0000  0.4786 -0.1853  0.0005
  0.0000  0.0000 -0.1853  0.7361 -0.0056
 -0.0000  0.0000  0.0005 -0.0056  0.8185
spin component  2
  0.3677  0.0105 -0.0000 -0.0001 -0.0000
  0.0105  0.4189  0.0000 -0.0002 -0.0001
 -0.0000  0.0000  0.3425 -0.0052 -0.0189
 -0.0001 -0.0002 -0.0052  0.3662 -0.0173
 -0.0000 -0.0001 -0.0189 -0.0173  0.3332
```

```
 total charge
# of ion       s       p       d       f       tot
    1        2.175   6.314   5.013   0.108  13.610
   48        2.171   6.300   5.119   0.110  13.699
   49        2.170   6.296   5.070   0.101  13.638
   50        2.160   6.262   5.092   0.087  13.601
   51        2.170   6.296   5.071   0.101  13.638
   52        2.171   6.300   5.119   0.110  13.699
   53        2.170   6.296   5.070   0.101  13.638
   54        2.175   6.314   5.013   0.108  13.610
   55        2.160   6.262   5.092   0.087  13.601
   56        2.170   6.296   5.071   0.101  13.638

 magnetization (x)
# of ion       s       p       d       f       tot
    1        0.006   0.000   1.402   0.000   1.408
   48        0.002  -0.000   0.590  -0.001   0.591
   49       -0.003  -0.000  -0.971   0.002  -0.973
   50        0.005   0.001   1.219  -0.000   1.225
   51       -0.003  -0.000  -0.970   0.002  -0.973
   52        0.002  -0.000   0.590  -0.001   0.591
   53       -0.003  -0.000  -0.971   0.002  -0.973
   54        0.006   0.000   1.402   0.000   1.408
   55        0.005   0.001   1.219  -0.000   1.225
   56       -0.003  -0.000  -0.970   0.002  -0.973
```

The two traces add to 3.2361 + 1.8285 = 5.0646 d electrons. The table of charges is a slightly different projection, and has 5.013. A run with the density held has this input, and a self-consistent one ICHARG = 1 in place of 11:

```
ENCUT = 500
LASPH = True
LMAXMIX = 6
EDIFF = 1.12e-06
ISMEAR = 0
SIGMA = 0.03
ISPIN = 2
METAGGA = R2SCAN
LDAU = True
LDAUTYPE = 3
LDAUL = 2 -1 -1 2
LDAUU = 0.1 0.0 0.0 0.0
LDAUJ = 0.1 0.0 0.0 0.0
ISTART = 1
ICHARG = 11
```

With the density held, and LDAUU = 0 and LDAUJ = 0, which should give back the ground state:

```
DAV:   5    -0.902093374371E+03   -0.97280E-08   -0.10058E-07  5088   0.137E-03
DAV:   6    -0.902093374378E+03   -0.61555E-08   -0.61365E-08  5064   0.115E-03
   1 F= -.90209337E+03 E0= -.90209337E+03  d E =-.189716E-06  mag=     4.0000

 total charge
# of ion       s       p       d       f       tot
    1        2.175   6.314   5.013   0.108  13.610
   48        2.171   6.300   5.119   0.110  13.699
   49        2.170   6.296   5.071   0.101  13.638
   50        2.160   6.262   5.092   0.087  13.601
   51        2.170   6.296   5.071   0.101  13.638
   52        2.171   6.300   5.119   0.110  13.699
   53        2.170   6.296   5.071   0.101  13.638
   54        2.175   6.314   5.013   0.108  13.610
   55        2.160   6.262   5.092   0.087  13.601
   56        2.170   6.296   5.071   0.101  13.638

 magnetization (x)
# of ion       s       p       d       f       tot
    1        0.006   0.000   1.402   0.000   1.408
   48        0.002  -0.000   0.590  -0.001   0.591
   49       -0.003  -0.000  -0.971   0.002  -0.973
   50        0.005   0.001   1.219  -0.000   1.225
   51       -0.003  -0.000  -0.970   0.002  -0.973
   52        0.002  -0.000   0.590  -0.001   0.591
   53       -0.003  -0.000  -0.971   0.002  -0.973
   54        0.006   0.000   1.402   0.000   1.408
   55        0.005   0.001   1.219  -0.000   1.225
   56       -0.003  -0.000  -0.970   0.002  -0.973
```

With the density held, and LDAUU = 0.1 and LDAUJ = 0.1:

```
DAV:   5    -0.902602954970E+03   -0.73123E-07   -0.72666E-07  5152   0.295E-03
DAV:   6    -0.902602955011E+03   -0.41153E-07   -0.42074E-07  5056   0.235E-03
   1 F= -.90260296E+03 E0= -.90260295E+03  d E =-.154995E-06  mag=     4.0000

 total charge
# of ion       s       p       d       f       tot
    1        2.175   6.314   5.075   0.108  13.672
   48        2.171   6.300   5.117   0.110  13.698
   49        2.170   6.295   5.062   0.101  13.629
   50        2.160   6.262   5.091   0.087  13.600
   51        2.170   6.296   5.069   0.101  13.637
   52        2.171   6.300   5.118   0.110  13.698
   53        2.170   6.296   5.069   0.101  13.637
   54        2.175   6.314   5.012   0.108  13.610
   55        2.160   6.262   5.089   0.087  13.598
   56        2.170   6.295   5.062   0.101  13.629

 magnetization (x)
# of ion       s       p       d       f       tot
    1        0.006   0.000   1.379   0.000   1.385
   48        0.002  -0.000   0.590  -0.001   0.591
   49       -0.003  -0.000  -0.968   0.002  -0.970
   50        0.005   0.001   1.219  -0.000   1.225
   51       -0.004  -0.000  -0.971   0.002  -0.973
   52        0.002  -0.000   0.590  -0.001   0.591
   53       -0.004  -0.000  -0.971   0.002  -0.973
   54        0.006   0.000   1.403   0.000   1.409
   55        0.005   0.001   1.221  -0.000   1.227
   56       -0.004  -0.000  -0.967   0.002  -0.969
```

With the density held, and LDAUU = -0.1 and LDAUJ = -0.1:

```
DAV:   5    -0.901590005562E+03   -0.76187E-07   -0.75840E-07  5120   0.301E-03
DAV:   6    -0.901590005606E+03   -0.44107E-07   -0.44342E-07  5064   0.240E-03
   1 F= -.90159001E+03 E0= -.90159001E+03  d E =-.257776E-06  mag=     4.0000

 total charge
# of ion       s       p       d       f       tot
    1        2.175   6.315   4.951   0.108  13.549
   48        2.171   6.300   5.120   0.110  13.701
   49        2.170   6.296   5.079   0.101  13.646
   50        2.160   6.262   5.093   0.087  13.601
   51        2.170   6.296   5.072   0.101  13.639
   52        2.171   6.300   5.119   0.110  13.700
   53        2.170   6.296   5.072   0.101  13.639
   54        2.175   6.314   5.013   0.108  13.611
   55        2.160   6.262   5.094   0.087  13.603
   56        2.170   6.296   5.079   0.101  13.646

 magnetization (x)
# of ion       s       p       d       f       tot
    1        0.006   0.000   1.425   0.000   1.430
   48        0.002  -0.000   0.589  -0.001   0.590
   49       -0.003  -0.000  -0.974   0.002  -0.976
   50        0.005   0.001   1.219  -0.000   1.225
   51       -0.003  -0.000  -0.970   0.002  -0.972
   52        0.002  -0.000   0.589  -0.001   0.590
   53       -0.003  -0.000  -0.971   0.002  -0.973
   54        0.006   0.000   1.402   0.000   1.408
   55        0.005   0.001   1.217  -0.000   1.223
   56       -0.003  -0.000  -0.973   0.002  -0.975
```

Self-consistent, with LDAUU = 0.1 and LDAUJ = 0.1:

```
DAV:   9    -0.902600486364E+03    0.13367E-06   -0.21409E-07  5064   0.219E-03    0.142E-03
DAV:  10    -0.902600486309E+03    0.54410E-07   -0.11549E-07  5016   0.184E-03
   1 F= -.90260049E+03 E0= -.90260049E+03  d E =-.198334E-06  mag=     4.0000

spin component  1
  0.4123  0.1092 -0.0001  0.0000 -0.0000
  0.1092  0.7916 -0.0000  0.0000  0.0000
 -0.0001 -0.0000  0.4792 -0.1851  0.0005
  0.0000  0.0000 -0.1851  0.7366 -0.0056
 -0.0000  0.0000  0.0005 -0.0056  0.8189
spin component  2
  0.3688  0.0112 -0.0000 -0.0001 -0.0000
  0.0112  0.4223  0.0000 -0.0002 -0.0001
 -0.0000  0.0000  0.3439 -0.0060 -0.0190
 -0.0001 -0.0002 -0.0060  0.3686 -0.0174
 -0.0000 -0.0001 -0.0190 -0.0174  0.3355
```

The traces are 3.2386 + 1.8391 = 5.0777.

Self-consistent, with LDAUU = -0.1 and LDAUJ = -0.1:

```
DAV:   9    -0.901587556926E+03   -0.19301E-06   -0.22353E-07  5072   0.236E-03    0.147E-03
DAV:  10    -0.901587557017E+03   -0.91168E-07   -0.12478E-07  5016   0.187E-03
   1 F= -.90158756E+03 E0= -.90158756E+03  d E =-.180621E-06  mag=     4.0000

spin component  1
  0.4109  0.1095 -0.0001  0.0000 -0.0000
  0.1095  0.7911 -0.0000  0.0000  0.0000
 -0.0001 -0.0000  0.4779 -0.1856  0.0005
  0.0000  0.0000 -0.1856  0.7357 -0.0057
 -0.0000  0.0000  0.0005 -0.0057  0.8181
spin component  2
  0.3666  0.0099 -0.0000 -0.0001 -0.0000
  0.0099  0.4155  0.0000 -0.0002 -0.0001
 -0.0000  0.0000  0.3412 -0.0045 -0.0189
 -0.0001 -0.0002 -0.0045  0.3638 -0.0171
 -0.0000 -0.0001 -0.0189 -0.0171  0.3310
```

The traces are 3.2337 + 1.8181 = 5.0518.

With the density held, and LDAUU = 0.1 and LDAUJ = -0.1:

```
DAV:   5    -0.902237213271E+03   -0.71996E-07   -0.71571E-07  5144   0.297E-03
DAV:   6    -0.902237213313E+03   -0.41706E-07   -0.41762E-07  5064   0.232E-03
   1 F= -.90223721E+03 E0= -.90223721E+03  d E =-.143506E-06  mag=     4.0000

 total charge
# of ion       s       p       d       f       tot
    1        2.175   6.315   4.990   0.108  13.588
   48        2.171   6.300   5.119   0.110  13.700
   49        2.170   6.296   5.073   0.101  13.641
   50        2.160   6.262   5.092   0.087  13.600
   51        2.170   6.296   5.070   0.101  13.637
   52        2.171   6.300   5.119   0.110  13.700
   53        2.170   6.296   5.070   0.101  13.638
   54        2.175   6.314   5.013   0.108  13.610
   55        2.160   6.262   5.094   0.087  13.602
   56        2.170   6.296   5.074   0.101  13.641

 magnetization (x)
# of ion       s       p       d       f       tot
    1        0.006   0.000   1.463   0.000   1.469
   48        0.002  -0.000   0.588  -0.001   0.589
   49       -0.004  -0.000  -0.979   0.002  -0.982
   50        0.005   0.001   1.218  -0.000   1.224
   51       -0.003  -0.000  -0.972   0.002  -0.974
   52        0.002  -0.000   0.589  -0.001   0.590
   53       -0.003  -0.000  -0.972   0.002  -0.974
   54        0.006   0.000   1.402   0.000   1.408
   55        0.005   0.001   1.217  -0.000   1.223
   56       -0.004  -0.000  -0.979   0.002  -0.981
```

With the density held, and LDAUU = -0.1 and LDAUJ = 0.1:

```
DAV:   5    -0.901955747262E+03   -0.77242E-07   -0.76935E-07  5128   0.299E-03
DAV:   6    -0.901955747306E+03   -0.43976E-07   -0.44654E-07  5056   0.243E-03
   1 F= -.90195575E+03 E0= -.90195575E+03  d E =-.290640E-06  mag=     4.0000

 total charge
# of ion       s       p       d       f       tot
    1        2.175   6.314   5.036   0.108  13.633
   48        2.171   6.300   5.118   0.110  13.699
   49        2.170   6.295   5.068   0.101  13.635
   50        2.160   6.262   5.092   0.087  13.601
   51        2.170   6.296   5.071   0.101  13.638
   52        2.171   6.300   5.118   0.110  13.699
   53        2.170   6.296   5.071   0.101  13.638
   54        2.175   6.314   5.013   0.108  13.610
   55        2.160   6.262   5.090   0.087  13.599
   56        2.170   6.296   5.068   0.101  13.635

 magnetization (x)
# of ion       s       p       d       f       tot
    1        0.006   0.000   1.340   0.000   1.346
   48        0.002  -0.000   0.591  -0.001   0.592
   49       -0.003  -0.000  -0.962   0.002  -0.964
   50        0.005   0.001   1.220  -0.000   1.226
   51       -0.004  -0.000  -0.969   0.002  -0.971
   52        0.002  -0.000   0.591  -0.001   0.591
   53       -0.003  -0.000  -0.970   0.002  -0.972
   54        0.006   0.000   1.403   0.000   1.409
   55        0.005   0.001   1.222  -0.000   1.228
   56       -0.003  -0.000  -0.962   0.002  -0.964
```

Self-consistent, with LDAUU = 0.1 and LDAUJ = -0.1:

```
DAV:   9    -0.902238590287E+03   -0.10056E-06   -0.82092E-07  5200   0.363E-03    0.250E-03
DAV:  10    -0.902238590275E+03    0.11911E-07   -0.30744E-07  5016   0.272E-03
   1 F= -.90223859E+03 E0= -.90223859E+03  d E =-.734792E-07  mag=     4.0000

spin component  1
  0.4197  0.1089 -0.0001  0.0000 -0.0000
  0.1089  0.7986 -0.0000  0.0000  0.0000
 -0.0001 -0.0000  0.4880 -0.1839  0.0012
  0.0000  0.0000 -0.1839  0.7431 -0.0044
 -0.0000  0.0000  0.0012 -0.0044  0.8264
spin component  2
  0.3632  0.0072 -0.0000 -0.0000 -0.0000
  0.0072  0.4020  0.0000 -0.0001 -0.0001
 -0.0000  0.0000  0.3366 -0.0019 -0.0190
 -0.0000 -0.0001 -0.0019  0.3555 -0.0168
 -0.0000 -0.0001 -0.0190 -0.0168  0.3234
```

The traces are 3.2758 + 1.7807 = 5.0565.

Self-consistent, with LDAUU = -0.1 and LDAUJ = 0.1:

```
DAV:   9    -0.901957310425E+03   -0.45411E-06   -0.11762E-06  5568   0.431E-03    0.296E-03
DAV:  10    -0.901957310553E+03   -0.12878E-06   -0.43441E-07  5016   0.346E-03
   1 F= -.90195731E+03 E0= -.90195731E+03  d E =-.651328E-06  mag=     4.0000

spin component  1
  0.4035  0.1095 -0.0001  0.0000 -0.0000
  0.1095  0.7827 -0.0000  0.0000 -0.0000
 -0.0001 -0.0000  0.4689 -0.1862 -0.0001
  0.0000  0.0000 -0.1862  0.7282 -0.0072
 -0.0000 -0.0000 -0.0001 -0.0072  0.8090
spin component  2
  0.3724  0.0144 -0.0000 -0.0001 -0.0000
  0.0144  0.4376  0.0000 -0.0002 -0.0001
 -0.0000  0.0000  0.3488 -0.0091 -0.0189
 -0.0001 -0.0002 -0.0091  0.3778 -0.0177
 -0.0000 -0.0001 -0.0189 -0.0177  0.3441
```

The traces are 3.1923 + 1.8807 = 5.0730.

For shifts of ±0.1 eV, χ₀ = (5.075 − 4.951) / 0.2 = 0.62000 and χ = (5.0777 − 5.0518) / 0.2 = 0.12950 electrons per eV. So U = 1/χ − 1/χ₀ = 7.72 − 1.61 = 6.11 eV, which the rounding of the printed numbers leaves uncertain by 0.04.

The energy falls by Nα + χα²/2, so the last cycles' energies give the same quantities by another road: χ₀ = (2 × (-902.0933744) − (-902.6029550) − (-901.5900056)) / 0.1² = 0.62119, and χ = (2 × (-902.0933748) − (-902.6004863) − (-901.5875570)) / 0.1² = 0.12938. From these U = 6.12 eV.

For Hund's J the two spins are counted apart. With the density held they are half the sum and half the difference of the charge and the moment.

| Run | Lowering of ↑ (eV) | Of ↓ (eV) | ↑ electrons | ↓ electrons |
| --- | --- | --- | --- | --- |
| bare | 0.1 | 0.1 | 3.2270 | 1.8480 |
| bare | -0.1 | -0.1 | 3.1880 | 1.7630 |
| bare | 0.1 | -0.1 | 3.2265 | 1.7635 |
| bare | -0.1 | 0.1 | 3.1880 | 1.8480 |
| screened | 0.1 | 0.1 | 3.2386 | 1.8391 |
| screened | -0.1 | -0.1 | 3.2337 | 1.8181 |
| screened | 0.1 | -0.1 | 3.2758 | 1.7807 |
| screened | -0.1 | 0.1 | 3.1923 | 1.8807 |

Half the sum of the two kinds of shift's slopes is the answer to ↑ alone, and half their difference that to ↓ alone. With a row for each spin that answers and a column for each that is shifted, χ₀ = [[0.1938, 0.0013], [0.0013, 0.4238]] and χ = [[0.2210, -0.1965], [-0.1975, 0.3025]]. Then f = χ⁻¹ − χ₀⁻¹ = [[5.63, 7.02], [7.06, 5.52]] eV, and J = (f↑↓ + f↓↑ − f↑↑ − f↓↓) / 4 = 0.73 eV. With no numerical error f↑↓ and f↓↑ would be equal. That formula weighs the two spins equally. Under opposite shifts they really change by a = 0.4175 and b = -0.5000 per eV, and with those weights J = −((f↑↑ − f↓↑)a + (f↑↓ − f↓↓)b) / (2(a − b)) = 0.74 eV. The latter is the one quoted, and moving the printed numbers at random by their rounding moves it by 0.008 eV.

#### Ru (atom 21), in a cell of 28 atoms

The cell is the primitive one, which puts the shifted atom's nearest image 4.64 Å away, and the k-mesh is 4×2×2. The shifted atom is made a species of its own, so these outputs number the ions anew, with it as ion 1. Of the other Ru, ion 25 lies 3.47 Å from it, ion 26 lies 5.06 Å from it, ion 27 lies 3.04 Å from it, ion 28 lies 3.47 Å from it.

The main lines of the ground state's input and its cycles, both from its last start if it needed several, the shell's occupation matrix for each spin, and the charges and moments:

```
ENCUT = 500
LASPH = True
LMAXMIX = 6
EDIFF = 5.6e-07
ISMEAR = 0
SIGMA = 0.03
ISPIN = 2
METAGGA = R2SCAN
LDAU = True
LDAUTYPE = 3
LDAUL = 2 -1 -1 2
LDAUU = 0 0 0 0
LDAUJ = 0 0 0 0
ISTART = 0
ICHARG = 2
```

```
       N       E                     dE             d eps       ncg     rms          rms(c)
DAV:   1     0.342392699240E+04    0.34239E+04   -0.14297E+05  6080   0.178E+03
DAV:   2    -0.185494109209E+03   -0.36094E+04   -0.34577E+04  8132   0.986E+02
DAV:   3    -0.608273303030E+03   -0.42278E+03   -0.40942E+03  9456   0.308E+02
DAV:   4    -0.629625602997E+03   -0.21352E+02   -0.20502E+02  9176   0.737E+01
DAV:   5    -0.631222884158E+03   -0.15973E+01   -0.15324E+01  9528   0.175E+01
DAV:   6    -0.631414289163E+03   -0.19141E+00   -0.18483E+00  9512   0.490E+00    0.953E+01
DAV:   7    -0.461207267485E+03    0.17021E+03   -0.77372E+01  9504   0.477E+01    0.824E+01
DAV:   8    -0.450297413199E+03    0.10910E+02   -0.69858E+01  8512   0.429E+01    0.607E+01
DAV:   9    -0.462409605734E+03   -0.12112E+02   -0.50821E+01  9768   0.586E+01    0.306E+01
DAV:  10    -0.451552266236E+03    0.10857E+02   -0.14827E+01  8600   0.252E+01    0.135E+01
DAV:  11    -0.451004985164E+03    0.54728E+00   -0.70314E+00  8712   0.133E+01    0.498E+00
DAV:  12    -0.451025996815E+03   -0.21012E-01   -0.79942E-01  9368   0.566E+00    0.488E+00
DAV:  13    -0.451020902781E+03    0.50940E-02   -0.11218E-01  8552   0.216E+00    0.285E+00
DAV:  14    -0.451047871270E+03   -0.26968E-01   -0.89038E-02  8632   0.189E+00    0.194E+00
DAV:  15    -0.451045518752E+03    0.23525E-02   -0.74739E-02  8512   0.180E+00    0.665E-01
DAV:  16    -0.451046096686E+03   -0.57793E-03   -0.10021E-02  8784   0.564E-01    0.307E-01
DAV:  17    -0.451045984241E+03    0.11244E-03   -0.21323E-03  8264   0.218E-01    0.155E-01
DAV:  18    -0.451046088676E+03   -0.10444E-03   -0.28585E-04  9168   0.115E-01    0.130E-01
DAV:  19    -0.451046112081E+03   -0.23404E-04   -0.21003E-04  8544   0.869E-02    0.473E-02
DAV:  20    -0.451046123256E+03   -0.11176E-04   -0.46528E-05  9072   0.430E-02    0.227E-02
DAV:  21    -0.451046120252E+03    0.30046E-05   -0.86378E-06  8384   0.240E-02    0.109E-02
DAV:  22    -0.451046120207E+03    0.45005E-07   -0.35392E-06  6768   0.105E-02
   1 F= -.45104612E+03 E0= -.45104612E+03  d E =-.959349E-07  mag=     2.0000
```

```
spin component  1
  0.3338  0.0585  0.0000  0.0000  0.0000
  0.0585  0.6014  0.0000  0.0000 -0.0000
  0.0000  0.0000  0.4348 -0.1123 -0.0064
  0.0000  0.0000 -0.1123  0.6982 -0.0348
  0.0000 -0.0000 -0.0064 -0.0348  0.8142
spin component  2
  0.3171  0.0241  0.0000  0.0000  0.0000
  0.0241  0.4108  0.0000  0.0000 -0.0000
  0.0000  0.0000  0.3807  0.0077  0.0188
  0.0000  0.0000  0.0077  0.4040 -0.1019
  0.0000 -0.0000  0.0188 -0.1019  0.7776
```

```
 total charge
# of ion       s       p       d       f       tot
    1        2.171   6.300   5.118   0.110  13.699
   25        2.170   6.296   5.071   0.101  13.638
   26        2.175   6.314   5.013   0.108  13.610
   27        2.160   6.262   5.092   0.087  13.601
   28        2.170   6.296   5.071   0.101  13.638

 magnetization (x)
# of ion       s       p       d       f       tot
    1        0.002  -0.000   0.590  -0.001   0.591
   25       -0.003  -0.000  -0.971   0.002  -0.973
   26        0.006   0.000   1.402   0.000   1.408
   27        0.005   0.001   1.219  -0.000   1.225
   28       -0.003  -0.000  -0.971   0.002  -0.973
```

The two traces add to 2.8824 + 2.2902 = 5.1726 d electrons. The table of charges is a slightly different projection, and has 5.118. A run with the density held has this input, and a self-consistent one ICHARG = 1 in place of 11:

```
ENCUT = 500
LASPH = True
LMAXMIX = 6
EDIFF = 5.6e-07
ISMEAR = 0
SIGMA = 0.03
ISPIN = 2
METAGGA = R2SCAN
LDAU = True
LDAUTYPE = 3
LDAUL = 2 -1 -1 2
LDAUU = 0.1 0.0 0.0 0.0
LDAUJ = 0.1 0.0 0.0 0.0
ISTART = 1
ICHARG = 11
```

With the density held, and LDAUU = 0 and LDAUJ = 0, which should give back the ground state:

```
DAV:   5    -0.451046119831E+03   -0.38053E-08   -0.33680E-08  3168   0.125E-03
DAV:   6    -0.451046119833E+03   -0.12442E-08   -0.19786E-08  3168   0.896E-04
   1 F= -.45104612E+03 E0= -.45104612E+03  d E =-.950657E-07  mag=     2.0000

 total charge
# of ion       s       p       d       f       tot
    1        2.171   6.300   5.119   0.110  13.699
   25        2.170   6.296   5.070   0.101  13.638
   26        2.175   6.314   5.013   0.108  13.610
   27        2.160   6.262   5.092   0.087  13.601
   28        2.170   6.296   5.070   0.101  13.638

 magnetization (x)
# of ion       s       p       d       f       tot
    1        0.002  -0.000   0.590  -0.001   0.591
   25       -0.003  -0.000  -0.971   0.002  -0.973
   26        0.006   0.000   1.402   0.000   1.408
   27        0.005   0.001   1.219  -0.000   1.225
   28       -0.003  -0.000  -0.971   0.002  -0.973
```

With the density held, and LDAUU = 0.1 and LDAUJ = 0.1:

```
DAV:   5    -0.451566477455E+03   -0.52078E-07   -0.53484E-07  3248   0.394E-03
DAV:   6    -0.451566477487E+03   -0.32080E-07   -0.31467E-07  3176   0.275E-03
   1 F= -.45156648E+03 E0= -.45156648E+03  d E =-.246458E-07  mag=     2.0000

 total charge
# of ion       s       p       d       f       tot
    1        2.171   6.300   5.180   0.109  13.761
   25        2.170   6.295   5.058   0.101  13.625
   26        2.175   6.314   5.010   0.108  13.608
   27        2.160   6.262   5.090   0.087  13.599
   28        2.170   6.295   5.058   0.101  13.625

 magnetization (x)
# of ion       s       p       d       f       tot
    1        0.002  -0.000   0.587  -0.001   0.588
   25       -0.003  -0.000  -0.974   0.002  -0.976
   26        0.006   0.000   1.403   0.000   1.409
   27        0.005   0.001   1.219  -0.000   1.225
   28       -0.003  -0.000  -0.974   0.002  -0.976
```

With the density held, and LDAUU = -0.1 and LDAUJ = -0.1:

```
DAV:   5    -0.450532006387E+03   -0.58917E-07   -0.59273E-07  3336   0.384E-03
DAV:   6    -0.450532006422E+03   -0.34404E-07   -0.34193E-07  3168   0.322E-03
   1 F= -.45053201E+03 E0= -.45053201E+03  d E =-.374270E-06  mag=     2.0000

 total charge
# of ion       s       p       d       f       tot
    1        2.171   6.300   5.056   0.110  13.637
   25        2.170   6.296   5.083   0.101  13.651
   26        2.175   6.315   5.015   0.108  13.613
   27        2.160   6.262   5.094   0.087  13.602
   28        2.170   6.296   5.083   0.101  13.651

 magnetization (x)
# of ion       s       p       d       f       tot
    1        0.002  -0.000   0.592  -0.001   0.592
   25       -0.003  -0.000  -0.967   0.002  -0.970
   26        0.006   0.000   1.401   0.000   1.407
   27        0.005   0.001   1.219  -0.000   1.225
   28       -0.003  -0.000  -0.967   0.002  -0.970
```

Self-consistent, with LDAUU = 0.1 and LDAUJ = 0.1:

```
DAV:   9    -0.451563989047E+03    0.90404E-07   -0.20271E-07  3168   0.270E-03    0.117E-03
DAV:  10    -0.451563989057E+03   -0.98662E-08   -0.83062E-08  3168   0.217E-03
   1 F= -.45156399E+03 E0= -.45156399E+03  d E =-.880010E-07  mag=     2.0000

spin component  1
  0.3349  0.0585  0.0000  0.0000  0.0000
  0.0585  0.6027  0.0000  0.0000 -0.0000
  0.0000  0.0000  0.4357 -0.1124 -0.0065
  0.0000  0.0000 -0.1124  0.6992 -0.0346
  0.0000 -0.0000 -0.0065 -0.0346  0.8148
spin component  2
  0.3182  0.0244  0.0000  0.0000  0.0000
  0.0244  0.4131  0.0000  0.0000 -0.0000
  0.0000  0.0000  0.3818  0.0073  0.0187
  0.0000  0.0000  0.0073  0.4060 -0.1016
  0.0000 -0.0000  0.0187 -0.1016  0.7785
```

The traces are 2.8873 + 2.2976 = 5.1849.

Self-consistent, with LDAUU = -0.1 and LDAUJ = -0.1:

```
DAV:   9    -0.450529506033E+03   -0.11813E-06   -0.22708E-07  3168   0.288E-03    0.130E-03
DAV:  10    -0.450529506031E+03    0.17244E-08   -0.89002E-08  3168   0.224E-03
   1 F= -.45052951E+03 E0= -.45052951E+03  d E =-.101791E-06  mag=     2.0000

spin component  1
  0.3328  0.0584  0.0000  0.0000  0.0000
  0.0584  0.5998  0.0000  0.0000 -0.0000
  0.0000  0.0000  0.4338 -0.1122 -0.0063
  0.0000  0.0000 -0.1122  0.6972 -0.0350
  0.0000 -0.0000 -0.0063 -0.0350  0.8136
spin component  2
  0.3159  0.0239  0.0000  0.0000  0.0000
  0.0239  0.4086  0.0000  0.0000 -0.0000
  0.0000  0.0000  0.3796  0.0082  0.0188
  0.0000  0.0000  0.0082  0.4020 -0.1021
  0.0000 -0.0000  0.0188 -0.1021  0.7767
```

The traces are 2.8772 + 2.2828 = 5.1600.

With the density held, and LDAUU = 0.05 and LDAUJ = 0.05:

```
DAV:   5    -0.451305521335E+03   -0.29726E-07   -0.30234E-07  3168   0.259E-03
DAV:   6    -0.451305521353E+03   -0.17506E-07   -0.17543E-07  3168   0.243E-03
   1 F= -.45130552E+03 E0= -.45130552E+03  d E =-.482206E-07  mag=     2.0000

 total charge
# of ion       s       p       d       f       tot
    1        2.171   6.300   5.150   0.110  13.730
   25        2.170   6.296   5.064   0.101  13.631
   26        2.175   6.314   5.012   0.108  13.609
   27        2.160   6.262   5.091   0.087  13.600
   28        2.170   6.296   5.064   0.101  13.631

 magnetization (x)
# of ion       s       p       d       f       tot
    1        0.002  -0.000   0.589  -0.001   0.589
   25       -0.003  -0.000  -0.972   0.002  -0.974
   26        0.006   0.000   1.403   0.000   1.409
   27        0.005   0.001   1.219  -0.000   1.225
   28       -0.003  -0.000  -0.972   0.002  -0.974
```

With the density held, and LDAUU = -0.05 and LDAUJ = -0.05:

```
DAV:   5    -0.450788279249E+03   -0.34572E-07   -0.34696E-07  3168   0.259E-03
DAV:   6    -0.450788279269E+03   -0.19994E-07   -0.20323E-07  3168   0.280E-03
   1 F= -.45078828E+03 E0= -.45078828E+03  d E =-.188384E-06  mag=     2.0000

 total charge
# of ion       s       p       d       f       tot
    1        2.171   6.300   5.087   0.110  13.668
   25        2.170   6.296   5.077   0.101  13.644
   26        2.175   6.315   5.014   0.108  13.611
   27        2.160   6.262   5.093   0.087  13.602
   28        2.170   6.296   5.077   0.101  13.644

 magnetization (x)
# of ion       s       p       d       f       tot
    1        0.002  -0.000   0.591  -0.001   0.591
   25       -0.003  -0.000  -0.969   0.002  -0.971
   26        0.006   0.000   1.402   0.000   1.408
   27        0.005   0.001   1.219  -0.000   1.225
   28       -0.003  -0.000  -0.969   0.002  -0.971
```

Self-consistent, with LDAUU = 0.05 and LDAUJ = 0.05:

```
DAV:   9    -0.451304897222E+03    0.39756E-07   -0.77590E-08  3168   0.203E-03    0.769E-04
DAV:  10    -0.451304897201E+03    0.21100E-07   -0.37875E-08  3168   0.137E-03
   1 F= -.45130490E+03 E0= -.45130490E+03  d E =-.911366E-07  mag=     2.0000

spin component  1
  0.3343  0.0585  0.0000  0.0000  0.0000
  0.0585  0.6020  0.0000  0.0000 -0.0000
  0.0000  0.0000  0.4352 -0.1124 -0.0064
  0.0000  0.0000 -0.1124  0.6987 -0.0347
  0.0000 -0.0000 -0.0064 -0.0347  0.8145
spin component  2
  0.3176  0.0243  0.0000  0.0000  0.0000
  0.0243  0.4120  0.0000  0.0000 -0.0000
  0.0000  0.0000  0.3813  0.0075  0.0187
  0.0000  0.0000  0.0075  0.4050 -0.1018
  0.0000 -0.0000  0.0187 -0.1018  0.7780
```

The traces are 2.8847 + 2.2939 = 5.1786.

Self-consistent, with LDAUU = -0.05 and LDAUJ = -0.05:

```
DAV:   9    -0.450787655794E+03   -0.39054E-07   -0.83132E-08  3168   0.204E-03    0.866E-04
DAV:  10    -0.450787655805E+03   -0.10641E-07   -0.40175E-08  3168   0.144E-03
   1 F= -.45078766E+03 E0= -.45078766E+03  d E =-.980397E-07  mag=     2.0000

spin component  1
  0.3333  0.0584  0.0000  0.0000  0.0000
  0.0584  0.6006  0.0000  0.0000 -0.0000
  0.0000  0.0000  0.4343 -0.1122 -0.0064
  0.0000  0.0000 -0.1122  0.6977 -0.0349
  0.0000 -0.0000 -0.0064 -0.0349  0.8139
spin component  2
  0.3165  0.0240  0.0000  0.0000  0.0000
  0.0240  0.4097  0.0000  0.0000 -0.0000
  0.0000  0.0000  0.3802  0.0079  0.0188
  0.0000  0.0000  0.0079  0.4030 -0.1020
  0.0000 -0.0000  0.0188 -0.1020  0.7771
```

The traces are 2.8798 + 2.2865 = 5.1663.

With the density held, and LDAUU = 0.1 and LDAUJ = -0.1:

```
DAV:   5    -0.451108430930E+03   -0.58866E-07   -0.59132E-07  3312   0.393E-03
DAV:   6    -0.451108430963E+03   -0.33797E-07   -0.34517E-07  3168   0.308E-03
   1 F= -.45110843E+03 E0= -.45110843E+03  d E =-.246329E-07  mag=     2.0000

 total charge
# of ion       s       p       d       f       tot
    1        2.171   6.300   5.116   0.110  13.697
   25        2.170   6.296   5.068   0.101  13.635
   26        2.175   6.314   5.014   0.108  13.611
   27        2.160   6.262   5.092   0.087  13.601
   28        2.170   6.296   5.068   0.101  13.635

 magnetization (x)
# of ion       s       p       d       f       tot
    1        0.002  -0.000   0.651  -0.001   0.652
   25       -0.004  -0.000  -0.983   0.002  -0.986
   26        0.006   0.000   1.400   0.000   1.406
   27        0.005   0.001   1.217  -0.000   1.223
   28       -0.004  -0.000  -0.983   0.002  -0.986
```

With the density held, and LDAUU = -0.1 and LDAUJ = 0.1:

```
DAV:   5    -0.450990052913E+03   -0.52605E-07   -0.53625E-07  3272   0.385E-03
DAV:   6    -0.450990052945E+03   -0.31661E-07   -0.31143E-07  3176   0.289E-03
   1 F= -.45099005E+03 E0= -.45099005E+03  d E =-.376020E-06  mag=     2.0000

 total charge
# of ion       s       p       d       f       tot
    1        2.171   6.300   5.120   0.110  13.701
   25        2.170   6.296   5.074   0.101  13.641
   26        2.175   6.314   5.012   0.108  13.609
   27        2.160   6.262   5.092   0.087  13.601
   28        2.170   6.296   5.074   0.101  13.641

 magnetization (x)
# of ion       s       p       d       f       tot
    1        0.002  -0.000   0.527  -0.001   0.528
   25       -0.003  -0.000  -0.958   0.002  -0.960
   26        0.006   0.000   1.405   0.000   1.411
   27        0.005   0.001   1.221  -0.000   1.227
   28       -0.003  -0.000  -0.958   0.002  -0.960
```

Self-consistent, with LDAUU = 0.1 and LDAUJ = -0.1:

```
DAV:   9    -0.451111926148E+03   -0.62296E-06   -0.18362E-06  5320   0.786E-03    0.298E-03
DAV:  10    -0.451111926334E+03   -0.18678E-06   -0.31154E-07  3232   0.427E-03
   1 F= -.45111193E+03 E0= -.45111193E+03  d E =-.362539E-08  mag=     2.0000

spin component  1
  0.3420  0.0617  0.0000  0.0000  0.0000
  0.0617  0.6285  0.0000  0.0000 -0.0000
  0.0000  0.0000  0.4438 -0.1152 -0.0083
  0.0000  0.0000 -0.1152  0.7120 -0.0318
  0.0000 -0.0000 -0.0083 -0.0318  0.8191
spin component  2
  0.3094  0.0208  0.0000  0.0000  0.0000
  0.0208  0.3849  0.0000  0.0000 -0.0000
  0.0000  0.0000  0.3731  0.0122  0.0204
  0.0000  0.0000  0.0122  0.3868 -0.1041
  0.0000 -0.0000  0.0204 -0.1041  0.7702
```

The traces are 2.9454 + 2.2244 = 5.1698.

Self-consistent, with LDAUU = -0.1 and LDAUJ = 0.1:

```
DAV:   9    -0.450994148113E+03   -0.54770E-06   -0.52581E-06  6976   0.121E-02    0.443E-03
DAV:  10    -0.450994148331E+03   -0.21780E-06   -0.69613E-07  3744   0.617E-03
   1 F= -.45099415E+03 E0= -.45099415E+03  d E =-.372725E-05  mag=     2.0000

spin component  1
  0.3254  0.0541  0.0000  0.0000  0.0000
  0.0541  0.5687  0.0000  0.0000 -0.0000
  0.0000  0.0000  0.4251 -0.1079 -0.0040
  0.0000  0.0000 -0.1079  0.6811 -0.0386
  0.0000 -0.0000 -0.0040 -0.0386  0.8086
spin component  2
  0.3255  0.0283  0.0000  0.0000  0.0000
  0.0283  0.4420  0.0000  0.0000 -0.0000
  0.0000  0.0000  0.3892  0.0021  0.0168
  0.0000  0.0000  0.0021  0.4244 -0.0986
  0.0000 -0.0000  0.0168 -0.0986  0.7848
```

The traces are 2.8089 + 2.3659 = 5.1748.

For shifts of ±0.1 eV, χ₀ = (5.180 − 5.056) / 0.2 = 0.62000 and χ = (5.1849 − 5.1600) / 0.2 = 0.12450 electrons per eV. So U = 1/χ − 1/χ₀ = 8.03 − 1.61 = 6.42 eV, which the rounding of the printed numbers leaves uncertain by 0.04.

The energy falls by Nα + χα²/2, so the last cycles' energies give the same quantities by another road: χ₀ = (2 × (-451.0461198) − (-451.5664775) − (-450.5320064)) / 0.1² = 0.62442, and χ = (2 × (-451.0461202) − (-451.5639891) − (-450.5295060)) / 0.1² = 0.12547. From these U = 6.37 eV.

For shifts of ±0.05 eV, χ₀ = (5.150 − 5.087) / 0.1 = 0.63000 and χ = (5.1786 − 5.1663) / 0.1 = 0.12300 electrons per eV. So U = 1/χ − 1/χ₀ = 8.13 − 1.59 = 6.54 eV, which the rounding of the printed numbers leaves uncertain by 0.09.

The energy falls by Nα + χα²/2, so the last cycles' energies give the same quantities by another road: χ₀ = (2 × (-451.0461198) − (-451.3055214) − (-450.7882793)) / 0.05² = 0.62438, and χ = (2 × (-451.0461202) − (-451.3048972) − (-450.7876558)) / 0.05² = 0.12504. From these U = 6.40 eV.

For Hund's J the two spins are counted apart. With the density held they are half the sum and half the difference of the charge and the moment.

| Run | Lowering of ↑ (eV) | Of ↓ (eV) | ↑ electrons | ↓ electrons |
| --- | --- | --- | --- | --- |
| bare | 0.1 | 0.1 | 2.8835 | 2.2965 |
| bare | -0.1 | -0.1 | 2.8240 | 2.2320 |
| bare | 0.1 | -0.1 | 2.8835 | 2.2325 |
| bare | -0.1 | 0.1 | 2.8235 | 2.2965 |
| screened | 0.1 | 0.1 | 2.8873 | 2.2976 |
| screened | -0.1 | -0.1 | 2.8772 | 2.2828 |
| screened | 0.1 | -0.1 | 2.9454 | 2.2244 |
| screened | -0.1 | 0.1 | 2.8089 | 2.3659 |

Half the sum of the two kinds of shift's slopes is the answer to ↑ alone, and half their difference that to ↓ alone. With a row for each spin that answers and a column for each that is shifted, χ₀ = [[0.2987, -0.0012], [0.0012, 0.3212]] and χ = [[0.3665, -0.3160], [-0.3167, 0.3907]]. Then f = χ⁻¹ − χ₀⁻¹ = [[5.72, 7.32], [7.36, 5.39]] eV, and J = (f↑↓ + f↓↑ − f↑↑ − f↓↓) / 4 = 0.89 eV. With no numerical error f↑↓ and f↓↑ would be equal. That formula weighs the two spins equally. Under opposite shifts they really change by a = 0.6825 and b = -0.7075 per eV, and with those weights J = −((f↑↑ − f↓↑)a + (f↑↓ − f↓↓)b) / (2(a − b)) = 0.89 eV. The latter is the one quoted, and moving the printed numbers at random by their rounding moves it by 0.005 eV.

#### Ru (atom 21), in a cell of 56 atoms

The cell is the primitive one repeated 2×1×1, which puts the shifted atom's nearest image 8.92 Å away, and the k-mesh is 2×2×2. The shifted atom is made a species of its own, so these outputs number the ions anew, with it as ion 1. Of the other Ru, ion 48 lies 3.47 Å from it, ion 49 lies 5.06 Å from it, ion 50 lies 3.04 Å from it, ion 51 lies 3.56 Å from it, ion 52 lies 4.64 Å from it, ion 53 lies 3.56 Å from it, ion 54 lies 5.06 Å from it, ion 55 lies 5.55 Å from it, ion 56 lies 3.47 Å from it.

The main lines of the ground state's input and its cycles, both from its last start if it needed several, the shell's occupation matrix for each spin, and the charges and moments:

```
ENCUT = 500
LASPH = True
LMAXMIX = 6
EDIFF = 1.12e-06
ISMEAR = 0
SIGMA = 0.03
ISPIN = 2
METAGGA = R2SCAN
LDAU = True
LDAUTYPE = 3
LDAUL = 2 -1 -1 2
LDAUU = 0 0 0 0
LDAUJ = 0 0 0 0
ISTART = 0
ICHARG = 2
```

```
       N       E                     dE             d eps       ncg     rms          rms(c)
DAV:   1     0.693713786368E+04    0.69371E+04   -0.28620E+05  9744   0.179E+03
DAV:   2    -0.326712652286E+03   -0.72639E+04   -0.69566E+04 12808   0.992E+02
DAV:   3    -0.120902441909E+04   -0.88231E+03   -0.85274E+03 15056   0.316E+02
DAV:   4    -0.125827082522E+04   -0.49246E+02   -0.47279E+02 14488   0.791E+01
DAV:   5    -0.126232536030E+04   -0.40545E+01   -0.39048E+01 15288   0.198E+01
DAV:   6    -0.126281197552E+04   -0.48662E+00   -0.47124E+00 15264   0.569E+00    0.135E+02
DAV:   7    -0.922413197672E+03    0.34040E+03   -0.15400E+02 15160   0.477E+01    0.116E+02
DAV:   8    -0.900437520621E+03    0.21976E+02   -0.13785E+02 13480   0.426E+01    0.861E+01
DAV:   9    -0.926407557077E+03   -0.25970E+02   -0.10407E+02 15688   0.603E+01    0.435E+01
DAV:  10    -0.903320240714E+03    0.23087E+02   -0.30996E+01 13728   0.263E+01    0.190E+01
DAV:  11    -0.901995824717E+03    0.13244E+01   -0.15408E+01 13680   0.140E+01    0.696E+00
DAV:  12    -0.902052290386E+03   -0.56466E-01   -0.17871E+00 14904   0.595E+00    0.706E+00
DAV:  13    -0.902034127492E+03    0.18163E-01   -0.26760E-01 13616   0.245E+00    0.407E+00
DAV:  14    -0.902095935590E+03   -0.61808E-01   -0.20905E-01 13944   0.201E+00    0.296E+00
DAV:  15    -0.902090088981E+03    0.58466E-02   -0.14618E-01 13448   0.177E+00    0.131E+00
DAV:  16    -0.902093306368E+03   -0.32174E-02   -0.24618E-02 14048   0.665E-01    0.538E-01
DAV:  17    -0.902093062962E+03    0.24341E-03   -0.38565E-03 13304   0.246E-01    0.238E-01
DAV:  18    -0.902093261329E+03   -0.19837E-03   -0.58929E-04 14480   0.127E-01    0.221E-01
DAV:  19    -0.902093344994E+03   -0.83665E-04   -0.43192E-04 13512   0.794E-02    0.740E-02
DAV:  20    -0.902093378671E+03   -0.33677E-04   -0.18978E-04 14376   0.679E-02    0.479E-02
DAV:  21    -0.902093380019E+03   -0.13480E-05   -0.42956E-05 13824   0.359E-02    0.221E-02
DAV:  22    -0.902093378040E+03    0.19786E-05   -0.12114E-05 12192   0.144E-02    0.109E-02
DAV:  23    -0.902093375708E+03    0.23321E-05   -0.14361E-06  5760   0.808E-03    0.595E-03
DAV:  24    -0.902093374769E+03    0.93898E-06   -0.13957E-06  5600   0.552E-03
   1 F= -.90209337E+03 E0= -.90209337E+03  d E =-.190265E-06  mag=     4.0000
```

```
spin component  1
  0.3338  0.0585 -0.0001  0.0001 -0.0000
  0.0585  0.6013 -0.0001  0.0000  0.0003
 -0.0001 -0.0001  0.4347 -0.1123 -0.0064
  0.0001  0.0000 -0.1123  0.6982 -0.0348
 -0.0000  0.0003 -0.0064 -0.0348  0.8142
spin component  2
  0.3171  0.0241 -0.0000 -0.0001 -0.0001
  0.0241  0.4108  0.0000  0.0001 -0.0005
 -0.0000  0.0000  0.3807  0.0077  0.0188
 -0.0001  0.0001  0.0077  0.4040 -0.1019
 -0.0001 -0.0005  0.0188 -0.1019  0.7776
```

```
 total charge
# of ion       s       p       d       f       tot
    1        2.171   6.300   5.119   0.110  13.699
   48        2.170   6.296   5.070   0.101  13.638
   49        2.175   6.314   5.013   0.108  13.610
   50        2.160   6.262   5.092   0.087  13.601
   51        2.170   6.296   5.071   0.101  13.638
   52        2.171   6.300   5.119   0.110  13.699
   53        2.170   6.296   5.070   0.101  13.638
   54        2.175   6.314   5.013   0.108  13.610
   55        2.160   6.262   5.092   0.087  13.601
   56        2.170   6.296   5.071   0.101  13.638

 magnetization (x)
# of ion       s       p       d       f       tot
    1        0.002  -0.000   0.590  -0.001   0.591
   48       -0.003  -0.000  -0.971   0.002  -0.973
   49        0.006   0.000   1.402   0.000   1.408
   50        0.005   0.001   1.219  -0.000   1.225
   51       -0.003  -0.000  -0.970   0.002  -0.973
   52        0.002  -0.000   0.590  -0.001   0.591
   53       -0.003  -0.000  -0.971   0.002  -0.973
   54        0.006   0.000   1.402   0.000   1.408
   55        0.005   0.001   1.219  -0.000   1.225
   56       -0.003  -0.000  -0.970   0.002  -0.973
```

The two traces add to 2.8822 + 2.2902 = 5.1724 d electrons. The table of charges is a slightly different projection, and has 5.119. A run with the density held has this input, and a self-consistent one ICHARG = 1 in place of 11:

```
ENCUT = 500
LASPH = True
LMAXMIX = 6
EDIFF = 1.12e-06
ISMEAR = 0
SIGMA = 0.03
ISPIN = 2
METAGGA = R2SCAN
LDAU = True
LDAUTYPE = 3
LDAUL = 2 -1 -1 2
LDAUU = 0.1 0.0 0.0 0.0
LDAUJ = 0.1 0.0 0.0 0.0
ISTART = 1
ICHARG = 11
```

With the density held, and LDAUU = 0 and LDAUJ = 0, which should give back the ground state:

```
DAV:   5    -0.902093374363E+03   -0.97352E-08   -0.10037E-07  5088   0.137E-03
DAV:   6    -0.902093374369E+03   -0.61627E-08   -0.61167E-08  5064   0.115E-03
   1 F= -.90209337E+03 E0= -.90209337E+03  d E =-.189716E-06  mag=     4.0000

 total charge
# of ion       s       p       d       f       tot
    1        2.171   6.300   5.119   0.110  13.699
   48        2.170   6.296   5.071   0.101  13.638
   49        2.175   6.314   5.013   0.108  13.610
   50        2.160   6.262   5.092   0.087  13.601
   51        2.170   6.296   5.071   0.101  13.638
   52        2.171   6.300   5.119   0.110  13.699
   53        2.170   6.296   5.071   0.101  13.638
   54        2.175   6.314   5.013   0.108  13.610
   55        2.160   6.262   5.092   0.087  13.601
   56        2.170   6.296   5.071   0.101  13.638

 magnetization (x)
# of ion       s       p       d       f       tot
    1        0.002  -0.000   0.590  -0.001   0.591
   48       -0.003  -0.000  -0.971   0.002  -0.973
   49        0.006   0.000   1.402   0.000   1.408
   50        0.005   0.001   1.219  -0.000   1.225
   51       -0.003  -0.000  -0.970   0.002  -0.973
   52        0.002  -0.000   0.590  -0.001   0.591
   53       -0.003  -0.000  -0.971   0.002  -0.973
   54        0.006   0.000   1.402   0.000   1.408
   55        0.005   0.001   1.219  -0.000   1.225
   56       -0.003  -0.000  -0.970   0.002  -0.973
```

With the density held, and LDAUU = 0.1 and LDAUJ = 0.1:

```
DAV:   5    -0.902613775594E+03   -0.87763E-07   -0.89046E-07  5112   0.325E-03
DAV:   6    -0.902613775646E+03   -0.52678E-07   -0.52262E-07  5064   0.258E-03
   1 F= -.90261378E+03 E0= -.90261378E+03  d E =-.988478E-07  mag=     4.0000

 total charge
# of ion       s       p       d       f       tot
    1        2.171   6.300   5.181   0.109  13.762
   48        2.170   6.296   5.059   0.101  13.626
   49        2.175   6.314   5.011   0.108  13.609
   50        2.160   6.262   5.091   0.087  13.600
   51        2.170   6.296   5.069   0.101  13.637
   52        2.171   6.300   5.118   0.110  13.698
   53        2.170   6.296   5.069   0.101  13.637
   54        2.175   6.314   5.012   0.108  13.609
   55        2.160   6.262   5.091   0.087  13.600
   56        2.170   6.296   5.059   0.101  13.626

 magnetization (x)
# of ion       s       p       d       f       tot
    1        0.002  -0.000   0.588  -0.001   0.588
   48       -0.003  -0.000  -0.974   0.002  -0.976
   49        0.006   0.000   1.403   0.000   1.409
   50        0.005   0.001   1.219  -0.000   1.225
   51       -0.004  -0.000  -0.970   0.002  -0.973
   52        0.002  -0.000   0.589  -0.001   0.590
   53       -0.003  -0.000  -0.971   0.002  -0.973
   54        0.006   0.000   1.403   0.000   1.409
   55        0.005   0.001   1.219  -0.000   1.225
   56       -0.003  -0.000  -0.973   0.002  -0.975
```

With the density held, and LDAUU = -0.1 and LDAUJ = -0.1:

```
DAV:   5    -0.901579309203E+03   -0.93423E-07   -0.93024E-07  5088   0.330E-03
DAV:   6    -0.901579309257E+03   -0.54075E-07   -0.54556E-07  5064   0.267E-03
   1 F= -.90157931E+03 E0= -.90157931E+03  d E =-.386196E-06  mag=     4.0000

 total charge
# of ion       s       p       d       f       tot
    1        2.171   6.300   5.055   0.110  13.636
   48        2.170   6.296   5.082   0.101  13.649
   49        2.175   6.314   5.014   0.108  13.612
   50        2.160   6.262   5.093   0.087  13.602
   51        2.170   6.296   5.072   0.101  13.639
   52        2.171   6.300   5.119   0.110  13.700
   53        2.170   6.296   5.072   0.101  13.639
   54        2.175   6.315   5.014   0.108  13.611
   55        2.160   6.262   5.092   0.087  13.601
   56        2.170   6.296   5.082   0.101  13.649

 magnetization (x)
# of ion       s       p       d       f       tot
    1        0.002  -0.000   0.591  -0.001   0.592
   48       -0.003  -0.000  -0.968   0.002  -0.970
   49        0.006   0.000   1.402   0.000   1.408
   50        0.005   0.001   1.219  -0.000   1.225
   51       -0.003  -0.000  -0.970   0.002  -0.973
   52        0.002  -0.000   0.590  -0.001   0.591
   53       -0.003  -0.000  -0.971   0.002  -0.973
   54        0.006   0.000   1.402   0.000   1.408
   55        0.005   0.001   1.219  -0.000   1.225
   56       -0.003  -0.000  -0.967   0.002  -0.969
```

Self-consistent, with LDAUU = 0.1 and LDAUJ = 0.1:

```
DAV:   9    -0.902611243937E+03    0.41917E-07   -0.23442E-07  5040   0.263E-03    0.160E-03
DAV:  10    -0.902611243822E+03    0.11504E-06   -0.13686E-07  5016   0.189E-03
   1 F= -.90261124E+03 E0= -.90261124E+03  d E =-.182511E-06  mag=     4.0000

spin component  1
  0.3349  0.0585 -0.0001  0.0001 -0.0000
  0.0585  0.6028 -0.0001  0.0000  0.0003
 -0.0001 -0.0001  0.4357 -0.1124 -0.0065
  0.0001  0.0000 -0.1124  0.6992 -0.0346
 -0.0000  0.0003 -0.0065 -0.0346  0.8148
spin component  2
  0.3182  0.0244 -0.0000 -0.0001 -0.0001
  0.0244  0.4131  0.0000  0.0001 -0.0005
 -0.0000  0.0000  0.3818  0.0073  0.0187
 -0.0001  0.0001  0.0073  0.4060 -0.1017
 -0.0001 -0.0005  0.0187 -0.1017  0.7785
```

The traces are 2.8874 + 2.2976 = 5.1850.

Self-consistent, with LDAUU = -0.1 and LDAUJ = -0.1:

```
DAV:   9    -0.901576761953E+03   -0.10682E-06   -0.24991E-07  5064   0.273E-03    0.169E-03
DAV:  10    -0.901576762103E+03   -0.15009E-06   -0.14568E-07  5032   0.196E-03
   1 F= -.90157676E+03 E0= -.90157676E+03  d E =-.196282E-06  mag=     4.0000

spin component  1
  0.3327  0.0584 -0.0001  0.0001 -0.0000
  0.0584  0.5998 -0.0001  0.0000  0.0003
 -0.0001 -0.0001  0.4338 -0.1122 -0.0063
  0.0001  0.0000 -0.1122  0.6971 -0.0350
 -0.0000  0.0003 -0.0063 -0.0350  0.8136
spin component  2
  0.3159  0.0239 -0.0000 -0.0001 -0.0001
  0.0239  0.4086  0.0000  0.0001 -0.0005
 -0.0000  0.0000  0.3796  0.0081  0.0188
 -0.0001  0.0001  0.0081  0.4020 -0.1021
 -0.0001 -0.0005  0.0188 -0.1021  0.7767
```

The traces are 2.8770 + 2.2828 = 5.1598.

With the density held, and LDAUU = 0.1 and LDAUJ = -0.1:

```
DAV:   5    -0.902155729588E+03   -0.89196E-07   -0.89136E-07  5112   0.327E-03
DAV:   6    -0.902155729641E+03   -0.53427E-07   -0.52327E-07  5064   0.259E-03
   1 F= -.90215573E+03 E0= -.90215573E+03  d E =-.988002E-07  mag=     4.0000

 total charge
# of ion       s       p       d       f       tot
    1        2.171   6.300   5.116   0.110  13.697
   48        2.170   6.296   5.068   0.101  13.635
   49        2.175   6.314   5.013   0.108  13.611
   50        2.160   6.262   5.092   0.087  13.600
   51        2.170   6.296   5.070   0.101  13.638
   52        2.171   6.300   5.118   0.110  13.699
   53        2.170   6.296   5.071   0.101  13.638
   54        2.175   6.314   5.013   0.108  13.611
   55        2.160   6.262   5.092   0.087  13.601
   56        2.170   6.296   5.068   0.101  13.635

 magnetization (x)
# of ion       s       p       d       f       tot
    1        0.002  -0.000   0.652  -0.001   0.653
   48       -0.004  -0.000  -0.982   0.002  -0.985
   49        0.006   0.000   1.401   0.000   1.407
   50        0.005   0.001   1.218  -0.000   1.224
   51       -0.004  -0.000  -0.971   0.002  -0.974
   52        0.002  -0.000   0.589  -0.001   0.590
   53       -0.004  -0.000  -0.972   0.002  -0.974
   54        0.006   0.000   1.402   0.000   1.408
   55        0.005   0.001   1.218  -0.000   1.224
   56       -0.004  -0.000  -0.982   0.002  -0.984
```

With the density held, and LDAUU = -0.1 and LDAUJ = 0.1:

```
DAV:   5    -0.902037355208E+03   -0.92718E-07   -0.92934E-07  5088   0.329E-03
DAV:   6    -0.902037355263E+03   -0.54963E-07   -0.54490E-07  5064   0.265E-03
   1 F= -.90203736E+03 E0= -.90203736E+03  d E =-.386752E-06  mag=     4.0000

 total charge
# of ion       s       p       d       f       tot
    1        2.171   6.300   5.120   0.110  13.701
   48        2.170   6.296   5.073   0.101  13.641
   49        2.175   6.314   5.012   0.108  13.610
   50        2.160   6.262   5.092   0.087  13.601
   51        2.170   6.296   5.071   0.101  13.638
   52        2.171   6.300   5.119   0.110  13.700
   53        2.170   6.296   5.071   0.101  13.638
   54        2.175   6.314   5.012   0.108  13.610
   55        2.160   6.262   5.092   0.087  13.600
   56        2.170   6.296   5.074   0.101  13.641

 magnetization (x)
# of ion       s       p       d       f       tot
    1        0.002  -0.000   0.526  -0.001   0.527
   48       -0.003  -0.000  -0.959   0.002  -0.961
   49        0.006   0.000   1.404   0.000   1.410
   50        0.005   0.001   1.220  -0.000   1.226
   51       -0.003  -0.000  -0.969   0.002  -0.971
   52        0.002  -0.000   0.591  -0.001   0.592
   53       -0.003  -0.000  -0.970   0.002  -0.972
   54        0.006   0.000   1.403   0.000   1.409
   55        0.005   0.001   1.220  -0.000   1.226
   56       -0.003  -0.000  -0.959   0.002  -0.961
```

Self-consistent, with LDAUU = 0.1 and LDAUJ = -0.1:

```
DAV:   9    -0.902159228853E+03   -0.64311E-06   -0.13447E-06  6072   0.542E-03    0.299E-03
DAV:  10    -0.902159229075E+03   -0.22200E-06   -0.47341E-07  5048   0.345E-03
   1 F= -.90215923E+03 E0= -.90215923E+03  d E =-.418628E-07  mag=     4.0000

spin component  1
  0.3423  0.0615 -0.0000  0.0001 -0.0000
  0.0615  0.6286 -0.0001  0.0000  0.0003
 -0.0000 -0.0001  0.4439 -0.1154 -0.0084
  0.0001  0.0000 -0.1154  0.7120 -0.0316
 -0.0000  0.0003 -0.0084 -0.0316  0.8192
spin component  2
  0.3093  0.0208 -0.0000 -0.0001 -0.0001
  0.0208  0.3849 -0.0000  0.0001 -0.0005
 -0.0000 -0.0000  0.3730  0.0123  0.0204
 -0.0001  0.0001  0.0123  0.3867 -0.1042
 -0.0001 -0.0005  0.0204 -0.1042  0.7702
```

The traces are 2.9460 + 2.2241 = 5.1701.

Self-consistent, with LDAUU = -0.1 and LDAUJ = 0.1:

```
DAV:   9    -0.902041471378E+03   -0.76897E-06   -0.38924E-06  7888   0.798E-03    0.448E-03
DAV:  10    -0.902041471469E+03   -0.91168E-07   -0.82593E-07  5480   0.488E-03
   1 F= -.90204147E+03 E0= -.90204147E+03  d E =-.143744E-05  mag=     4.0000

spin component  1
  0.3251  0.0544 -0.0001  0.0001 -0.0001
  0.0544  0.5685 -0.0001  0.0000  0.0003
 -0.0001 -0.0001  0.4249 -0.1077 -0.0038
  0.0001  0.0000 -0.1077  0.6810 -0.0388
 -0.0001  0.0003 -0.0038 -0.0388  0.8085
spin component  2
  0.3256  0.0282 -0.0000 -0.0001 -0.0001
  0.0282  0.4420  0.0000  0.0001 -0.0004
 -0.0000  0.0000  0.3894  0.0019  0.0167
 -0.0001  0.0001  0.0019  0.4246 -0.0984
 -0.0001 -0.0004  0.0167 -0.0984  0.7848
```

The traces are 2.8080 + 2.3664 = 5.1744.

For shifts of ±0.1 eV, χ₀ = (5.181 − 5.055) / 0.2 = 0.63000 and χ = (5.1850 − 5.1598) / 0.2 = 0.12600 electrons per eV. So U = 1/χ − 1/χ₀ = 7.94 − 1.59 = 6.35 eV, which the rounding of the printed numbers leaves uncertain by 0.04.

The energy falls by Nα + χα²/2, so the last cycles' energies give the same quantities by another road: χ₀ = (2 × (-902.0933744) − (-902.6137756) − (-901.5793093)) / 0.1² = 0.63362, and χ = (2 × (-902.0933748) − (-902.6112438) − (-901.5767621)) / 0.1² = 0.12564. From these U = 6.38 eV.

For Hund's J the two spins are counted apart. With the density held they are half the sum and half the difference of the charge and the moment.

| Run | Lowering of ↑ (eV) | Of ↓ (eV) | ↑ electrons | ↓ electrons |
| --- | --- | --- | --- | --- |
| bare | 0.1 | 0.1 | 2.8845 | 2.2965 |
| bare | -0.1 | -0.1 | 2.8230 | 2.2320 |
| bare | 0.1 | -0.1 | 2.8840 | 2.2320 |
| bare | -0.1 | 0.1 | 2.8230 | 2.2970 |
| screened | 0.1 | 0.1 | 2.8874 | 2.2976 |
| screened | -0.1 | -0.1 | 2.8770 | 2.2828 |
| screened | 0.1 | -0.1 | 2.9460 | 2.2241 |
| screened | -0.1 | 0.1 | 2.8080 | 2.3664 |

Half the sum of the two kinds of shift's slopes is the answer to ↑ alone, and half their difference that to ↓ alone. With a row for each spin that answers and a column for each that is shifted, χ₀ = [[0.3063, 0.0013], [-0.0013, 0.3238]] and χ = [[0.3710, -0.3190], [-0.3187, 0.3928]]. Then f = χ⁻¹ − χ₀⁻¹ = [[5.66, 7.26], [7.23, 5.34]] eV, and J = (f↑↓ + f↓↑ − f↑↑ − f↓↓) / 4 = 0.87 eV. With no numerical error f↑↓ and f↓↑ would be equal. That formula weighs the two spins equally. Under opposite shifts they really change by a = 0.6900 and b = -0.7115 per eV, and with those weights J = −((f↑↑ − f↓↑)a + (f↑↓ − f↓↓)b) / (2(a − b)) = 0.87 eV. The latter is the one quoted, and moving the printed numbers at random by their rounding moves it by 0.005 eV.

#### W (atom 27), in a cell of 28 atoms

The cell is the primitive one, which puts the shifted atom's nearest image 4.64 Å away, and the k-mesh is 4×2×2. The shifted atom is made a species of its own, so these outputs number the ions anew, with it as ion 1. Of the other W, ion 27 lies 3.63 Å from it, ion 28 lies 4.23 Å from it.

The main lines of the ground state's input and its cycles, both from its last start if it needed several, the shell's occupation matrix for each spin, and the charges and moments:

```
ENCUT = 500
LASPH = True
LMAXMIX = 6
EDIFF = 5.6e-07
ISMEAR = 0
SIGMA = 0.03
ISPIN = 2
METAGGA = R2SCAN
LDAU = True
LDAUTYPE = 3
LDAUL = 2 -1 -1 2
LDAUU = 0 0 0 0
LDAUJ = 0 0 0 0
ISTART = 0
ICHARG = 2
```

```
       N       E                     dE             d eps       ncg     rms          rms(c)
DAV:   1     0.342837866171E+04    0.34284E+04   -0.14282E+05  7288   0.178E+03
DAV:   2    -0.182819548584E+03   -0.36112E+04   -0.34602E+04  9728   0.986E+02
DAV:   3    -0.607657210665E+03   -0.42484E+03   -0.41147E+03 11288   0.308E+02
DAV:   4    -0.629585172262E+03   -0.21928E+02   -0.21067E+02 11072   0.754E+01
DAV:   5    -0.631216952466E+03   -0.16318E+01   -0.15672E+01 11448   0.175E+01
DAV:   6    -0.631412822609E+03   -0.19587E+00   -0.18908E+00 11408   0.495E+00    0.953E+01
DAV:   7    -0.461204035942E+03    0.17021E+03   -0.77389E+01 11408   0.477E+01    0.823E+01
DAV:   8    -0.450308218117E+03    0.10896E+02   -0.70016E+01 10192   0.430E+01    0.607E+01
DAV:   9    -0.462406680122E+03   -0.12098E+02   -0.50902E+01 11656   0.587E+01    0.307E+01
DAV:  10    -0.451625523674E+03    0.10781E+02   -0.14583E+01 10304   0.249E+01    0.135E+01
DAV:  11    -0.450998208994E+03    0.62731E+00   -0.72057E+00 10416   0.135E+01    0.500E+00
DAV:  12    -0.451023915480E+03   -0.25706E-01   -0.82364E-01 11288   0.571E+00    0.488E+00
DAV:  13    -0.451018963985E+03    0.49515E-02   -0.11397E-01 10248   0.216E+00    0.286E+00
DAV:  14    -0.451044452837E+03   -0.25489E-01   -0.85667E-02 10448   0.187E+00    0.194E+00
DAV:  15    -0.451044343800E+03    0.10904E-03   -0.71956E-02 10360   0.175E+00    0.687E-01
DAV:  16    -0.451044920831E+03   -0.57703E-03   -0.97002E-03 10488   0.561E-01    0.305E-01
DAV:  17    -0.451044797758E+03    0.12307E-03   -0.22724E-03  9952   0.226E-01    0.160E-01
DAV:  18    -0.451044912036E+03   -0.11428E-03   -0.30509E-04 11008   0.119E-01    0.133E-01
DAV:  19    -0.451044933367E+03   -0.21331E-04   -0.18221E-04 10376   0.812E-02    0.453E-02
DAV:  20    -0.451044949430E+03   -0.16063E-04   -0.41167E-05 10568   0.384E-02    0.301E-02
DAV:  21    -0.451044947573E+03    0.18565E-05   -0.13348E-05 10528   0.275E-02    0.131E-02
DAV:  22    -0.451044946302E+03    0.12709E-05   -0.46730E-06  9104   0.131E-02    0.104E-02
DAV:  23    -0.451044945754E+03    0.54833E-06   -0.81796E-07  4480   0.717E-03
   1 F= -.45104495E+03 E0= -.45104495E+03  d E =-.954345E-07  mag=     2.0000
```

```
spin component  1
  0.2594  0.0311  0.0029  0.0289 -0.0166
  0.0311  0.3068 -0.0117 -0.0023 -0.0058
  0.0029 -0.0117  0.2436  0.0164 -0.0196
  0.0289 -0.0023  0.0164  0.2792 -0.0372
 -0.0166 -0.0058 -0.0196 -0.0372  0.2891
spin component  2
  0.2568  0.0319  0.0029  0.0283 -0.0124
  0.0319  0.3058 -0.0103 -0.0012 -0.0055
  0.0029 -0.0103  0.2339  0.0201 -0.0205
  0.0283 -0.0012  0.0201  0.2797 -0.0371
 -0.0124 -0.0055 -0.0205 -0.0371  0.2880
```

```
 total charge
# of ion       s       p       d       f       tot
    1        2.804   6.100   2.689   0.266  11.860
   27        2.807   6.096   2.713   0.263  11.878
   28        2.804   6.100   2.689   0.266  11.860

 magnetization (x)
# of ion       s       p       d       f       tot
    1        0.002   0.000   0.014   0.002   0.017
   27       -0.000  -0.000   0.006  -0.001   0.005
   28        0.002   0.000   0.014   0.002   0.017
```

The two traces add to 1.3781 + 1.3642 = 2.7423 d electrons. The table of charges is a slightly different projection, and has 2.689. A run with the density held has this input, and a self-consistent one ICHARG = 1 in place of 11:

```
ENCUT = 500
LASPH = True
LMAXMIX = 6
EDIFF = 5.6e-07
ISMEAR = 0
SIGMA = 0.03
ISPIN = 2
METAGGA = R2SCAN
LDAU = True
LDAUTYPE = 3
LDAUL = 2 -1 -1 2
LDAUU = 0.1 0.0 0.0 0.0
LDAUJ = 0.1 0.0 0.0 0.0
ISTART = 1
ICHARG = 11
```

With the density held, and LDAUU = 0 and LDAUJ = 0, which should give back the ground state:

```
DAV:   5    -0.451044945018E+03   -0.20591E-08   -0.27345E-08  3824   0.891E-04
DAV:   6    -0.451044945019E+03   -0.15716E-08   -0.16053E-08  3816   0.975E-04
   1 F= -.45104495E+03 E0= -.45104494E+03  d E =-.947012E-07  mag=     2.0000

 total charge
# of ion       s       p       d       f       tot
    1        2.804   6.100   2.689   0.266  11.860
   27        2.807   6.096   2.713   0.263  11.878
   28        2.804   6.100   2.689   0.266  11.860

 magnetization (x)
# of ion       s       p       d       f       tot
    1        0.002   0.000   0.014   0.002   0.017
   27       -0.000  -0.000   0.006  -0.001   0.005
   28        0.002   0.000   0.014   0.002   0.017
```

With the density held, and LDAUU = 0.1 and LDAUJ = 0.1:

```
DAV:   5    -0.451320936621E+03   -0.98516E-07   -0.98188E-07  3872   0.527E-03
DAV:   6    -0.451320936678E+03   -0.57007E-07   -0.56782E-07  3816   0.424E-03
   1 F= -.45132094E+03 E0= -.45132094E+03  d E =-.924676E-07  mag=     2.0000

 total charge
# of ion       s       p       d       f       tot
    1        2.804   6.100   2.724   0.266  11.894
   27        2.807   6.096   2.713   0.263  11.878
   28        2.804   6.100   2.689   0.266  11.859

 magnetization (x)
# of ion       s       p       d       f       tot
    1        0.002   0.000   0.014   0.002   0.017
   27       -0.000  -0.000   0.006  -0.001   0.005
   28        0.002   0.000   0.014   0.002   0.017
```

With the density held, and LDAUU = -0.1 and LDAUJ = -0.1:

```
DAV:   5    -0.450772476646E+03   -0.10504E-06   -0.10414E-06  3848   0.532E-03
DAV:   6    -0.450772476706E+03   -0.59441E-07   -0.60278E-07  3808   0.441E-03
   1 F= -.45077248E+03 E0= -.45077248E+03  d E =-.969288E-07  mag=     2.0000

 total charge
# of ion       s       p       d       f       tot
    1        2.804   6.100   2.655   0.266  11.825
   27        2.807   6.096   2.713   0.263  11.879
   28        2.804   6.100   2.690   0.266  11.860

 magnetization (x)
# of ion       s       p       d       f       tot
    1        0.002   0.000   0.014   0.002   0.017
   27       -0.000  -0.000   0.006  -0.001   0.005
   28        0.002   0.000   0.014   0.002   0.017
```

Self-consistent, with LDAUU = 0.1 and LDAUJ = 0.1:

```
DAV:   9    -0.451319885492E+03    0.10096E-06   -0.25598E-07  3792   0.359E-03    0.159E-02
DAV:  10    -0.451319885428E+03    0.63810E-07   -0.10565E-07  3752   0.222E-03
   1 F= -.45131989E+03 E0= -.45131989E+03  d E =-.957245E-07  mag=     2.0000

spin component  1
  0.2609  0.0310  0.0029  0.0289 -0.0166
  0.0310  0.3081 -0.0118 -0.0023 -0.0058
  0.0029 -0.0118  0.2452  0.0163 -0.0195
  0.0289 -0.0023  0.0163  0.2806 -0.0370
 -0.0166 -0.0058 -0.0195 -0.0370  0.2905
spin component  2
  0.2583  0.0318  0.0029  0.0283 -0.0124
  0.0318  0.3071 -0.0103 -0.0012 -0.0055
  0.0029 -0.0103  0.2354  0.0201 -0.0204
  0.0283 -0.0012  0.0201  0.2811 -0.0369
 -0.0124 -0.0055 -0.0204 -0.0369  0.2894
```

The traces are 1.3853 + 1.3713 = 2.7566.

Self-consistent, with LDAUU = -0.1 and LDAUJ = -0.1:

```
DAV:   9    -0.450771443634E+03   -0.18662E-06   -0.24212E-07  3816   0.347E-03    0.151E-02
DAV:  10    -0.450771443886E+03   -0.25260E-06   -0.11112E-07  3768   0.276E-03
   1 F= -.45077144E+03 E0= -.45077144E+03  d E =-.932882E-07  mag=     2.0000

spin component  1
  0.2579  0.0312  0.0029  0.0289 -0.0166
  0.0312  0.3055 -0.0117 -0.0023 -0.0058
  0.0029 -0.0117  0.2420  0.0164 -0.0197
  0.0289 -0.0023  0.0164  0.2777 -0.0373
 -0.0166 -0.0058 -0.0197 -0.0373  0.2877
spin component  2
  0.2553  0.0320  0.0029  0.0283 -0.0125
  0.0320  0.3045 -0.0103 -0.0012 -0.0055
  0.0029 -0.0103  0.2324  0.0202 -0.0206
  0.0283 -0.0012  0.0202  0.2783 -0.0373
 -0.0125 -0.0055 -0.0206 -0.0373  0.2866
```

The traces are 1.3708 + 1.3571 = 2.7279.

With the density held, and LDAUU = 0.05 and LDAUJ = 0.05:

```
DAV:   5    -0.451182496696E+03   -0.64785E-07   -0.64232E-07  3824   0.415E-03
DAV:   6    -0.451182496737E+03   -0.40614E-07   -0.41105E-07  3816   0.330E-03
   1 F= -.45118250E+03 E0= -.45118250E+03  d E =-.935851E-07  mag=     2.0000

 total charge
# of ion       s       p       d       f       tot
    1        2.804   6.100   2.707   0.266  11.877
   27        2.807   6.096   2.713   0.263  11.878
   28        2.804   6.100   2.689   0.266  11.859

 magnetization (x)
# of ion       s       p       d       f       tot
    1        0.002   0.000   0.014   0.002   0.017
   27       -0.000  -0.000   0.006  -0.001   0.005
   28        0.002   0.000   0.014   0.002   0.017
```

With the density held, and LDAUU = -0.05 and LDAUJ = -0.05:

```
DAV:   5    -0.450908273951E+03   -0.66604E-07   -0.66365E-07  3816   0.422E-03
DAV:   6    -0.450908273993E+03   -0.42066E-07   -0.42709E-07  3816   0.337E-03
   1 F= -.45090827E+03 E0= -.45090827E+03  d E =-.958158E-07  mag=     2.0000

 total charge
# of ion       s       p       d       f       tot
    1        2.804   6.100   2.672   0.266  11.842
   27        2.807   6.096   2.713   0.263  11.878
   28        2.804   6.100   2.689   0.266  11.860

 magnetization (x)
# of ion       s       p       d       f       tot
    1        0.002   0.000   0.014   0.002   0.017
   27       -0.000  -0.000   0.006  -0.001   0.005
   28        0.002   0.000   0.014   0.002   0.017
```

Self-consistent, with LDAUU = 0.05 and LDAUJ = 0.05:

```
DAV:   9    -0.451182235214E+03    0.66801E-07   -0.90248E-08  3808   0.181E-03    0.900E-03
DAV:  10    -0.451182235309E+03   -0.94584E-07   -0.72846E-08  3760   0.155E-03
   1 F= -.45118224E+03 E0= -.45118224E+03  d E =-.951597E-07  mag=     2.0000

spin component  1
  0.2602  0.0311  0.0029  0.0289 -0.0166
  0.0311  0.3074 -0.0117 -0.0023 -0.0058
  0.0029 -0.0117  0.2444  0.0163 -0.0196
  0.0289 -0.0023  0.0163  0.2799 -0.0371
 -0.0166 -0.0058 -0.0196 -0.0371  0.2898
spin component  2
  0.2576  0.0319  0.0029  0.0283 -0.0124
  0.0319  0.3064 -0.0103 -0.0012 -0.0055
  0.0029 -0.0103  0.2346  0.0201 -0.0205
  0.0283 -0.0012  0.0201  0.2804 -0.0370
 -0.0124 -0.0055 -0.0205 -0.0370  0.2887
```

The traces are 1.3817 + 1.3677 = 2.7494.

Self-consistent, with LDAUU = -0.05 and LDAUJ = -0.05:

```
DAV:   9    -0.450908014850E+03   -0.90462E-07   -0.90657E-08  3816   0.185E-03    0.867E-03
DAV:  10    -0.450908014771E+03    0.78584E-07   -0.67240E-08  3768   0.162E-03
   1 F= -.45090801E+03 E0= -.45090801E+03  d E =-.938102E-07  mag=     2.0000

spin component  1
  0.2587  0.0312  0.0029  0.0289 -0.0166
  0.0312  0.3062 -0.0117 -0.0023 -0.0058
  0.0029 -0.0117  0.2428  0.0164 -0.0197
  0.0289 -0.0023  0.0164  0.2784 -0.0372
 -0.0166 -0.0058 -0.0197 -0.0372  0.2884
spin component  2
  0.2561  0.0320  0.0029  0.0283 -0.0124
  0.0320  0.3052 -0.0103 -0.0012 -0.0055
  0.0029 -0.0103  0.2331  0.0202 -0.0205
  0.0283 -0.0012  0.0202  0.2790 -0.0372
 -0.0124 -0.0055 -0.0205 -0.0372  0.2873
```

The traces are 1.3745 + 1.3607 = 2.7352.

With the density held, and LDAUU = 0.1 and LDAUJ = -0.1:

```
DAV:   5    -0.451048095145E+03   -0.10186E-06   -0.10120E-06  3840   0.528E-03
DAV:   6    -0.451048095202E+03   -0.57811E-07   -0.58531E-07  3816   0.432E-03
   1 F= -.45104810E+03 E0= -.45104810E+03  d E =-.924310E-07  mag=     2.0000

 total charge
# of ion       s       p       d       f       tot
    1        2.804   6.100   2.690   0.266  11.860
   27        2.807   6.096   2.713   0.263  11.878
   28        2.804   6.100   2.689   0.266  11.860

 magnetization (x)
# of ion       s       p       d       f       tot
    1        0.002   0.000   0.048   0.002   0.052
   27       -0.000  -0.000   0.006  -0.001   0.005
   28        0.002   0.000   0.014   0.002   0.017
```

With the density held, and LDAUU = -0.1 and LDAUJ = 0.1:

```
DAV:   5    -0.451045318124E+03   -0.10168E-06   -0.10113E-06  3880   0.530E-03
DAV:   6    -0.451045318181E+03   -0.57491E-07   -0.58528E-07  3808   0.433E-03
   1 F= -.45104532E+03 E0= -.45104532E+03  d E =-.969736E-07  mag=     2.0000

 total charge
# of ion       s       p       d       f       tot
    1        2.804   6.100   2.690   0.266  11.860
   27        2.807   6.096   2.713   0.263  11.878
   28        2.804   6.100   2.689   0.266  11.860

 magnetization (x)
# of ion       s       p       d       f       tot
    1        0.002   0.000  -0.021   0.002  -0.017
   27       -0.000   0.000   0.006  -0.000   0.005
   28        0.002   0.000   0.014   0.002   0.017
```

Self-consistent, with LDAUU = 0.1 and LDAUJ = -0.1:

```
DAV:   9    -0.451048991176E+03   -0.17376E-06   -0.49152E-07  3912   0.356E-03    0.311E-03
DAV:  10    -0.451048991237E+03   -0.60416E-07   -0.24431E-07  3768   0.379E-03
   1 F= -.45104899E+03 E0= -.45104899E+03  d E =-.928019E-07  mag=     2.0000

spin component  1
  0.2653  0.0302  0.0030  0.0290 -0.0165
  0.0302  0.3107 -0.0118 -0.0022 -0.0058
  0.0030 -0.0118  0.2502  0.0160 -0.0187
  0.0290 -0.0022  0.0160  0.2844 -0.0357
 -0.0165 -0.0058 -0.0187 -0.0357  0.2942
spin component  2
  0.2509  0.0328  0.0028  0.0282 -0.0127
  0.0328  0.3019 -0.0102 -0.0013 -0.0054
  0.0028 -0.0102  0.2277  0.0204 -0.0212
  0.0282 -0.0013  0.0204  0.2743 -0.0386
 -0.0127 -0.0054 -0.0212 -0.0386  0.2829
```

The traces are 1.4048 + 1.3377 = 2.7425.

Self-consistent, with LDAUU = -0.1 and LDAUJ = 0.1:

```
DAV:   9    -0.451046214454E+03   -0.77303E-07   -0.33076E-07  3896   0.315E-03    0.204E-03
DAV:  10    -0.451046214433E+03    0.20867E-07   -0.26518E-07  3792   0.347E-03
   1 F= -.45104621E+03 E0= -.45104621E+03  d E =-.963352E-07  mag=     2.0000

spin component  1
  0.2535  0.0320  0.0028  0.0288 -0.0167
  0.0320  0.3029 -0.0116 -0.0024 -0.0057
  0.0028 -0.0116  0.2370  0.0167 -0.0205
  0.0288 -0.0024  0.0167  0.2739 -0.0386
 -0.0167 -0.0057 -0.0205 -0.0386  0.2841
spin component  2
  0.2628  0.0310  0.0030  0.0285 -0.0122
  0.0310  0.3097 -0.0104 -0.0011 -0.0056
  0.0030 -0.0104  0.2402  0.0198 -0.0197
  0.0285 -0.0011  0.0198  0.2851 -0.0356
 -0.0122 -0.0056 -0.0197 -0.0356  0.2930
```

The traces are 1.3514 + 1.3908 = 2.7422.

For shifts of ±0.1 eV, χ₀ = (2.724 − 2.655) / 0.2 = 0.34500 and χ = (2.7566 − 2.7279) / 0.2 = 0.14350 electrons per eV. So U = 1/χ − 1/χ₀ = 6.97 − 2.90 = 4.07 eV, which the rounding of the printed numbers leaves uncertain by 0.04.

The energy falls by Nα + χα²/2, so the last cycles' energies give the same quantities by another road: χ₀ = (2 × (-451.0449450) − (-451.3209367) − (-450.7724767)) / 0.1² = 0.35233, and χ = (2 × (-451.0449458) − (-451.3198854) − (-450.7714439)) / 0.1² = 0.14378. From these U = 4.12 eV.

For shifts of ±0.05 eV, χ₀ = (2.707 − 2.672) / 0.1 = 0.35000 and χ = (2.7494 − 2.7352) / 0.1 = 0.14200 electrons per eV. So U = 1/χ − 1/χ₀ = 7.04 − 2.86 = 4.19 eV, which the rounding of the printed numbers leaves uncertain by 0.07.

The energy falls by Nα + χα²/2, so the last cycles' energies give the same quantities by another road: χ₀ = (2 × (-451.0449450) − (-451.1824967) − (-450.9082740)) / 0.05² = 0.35228, and χ = (2 × (-451.0449458) − (-451.1822353) − (-450.9080148)) / 0.05² = 0.14343. From these U = 4.13 eV.

For Hund's J the two spins are counted apart. With the density held they are half the sum and half the difference of the charge and the moment.

| Run | Lowering of ↑ (eV) | Of ↓ (eV) | ↑ electrons | ↓ electrons |
| --- | --- | --- | --- | --- |
| bare | 0.1 | 0.1 | 1.3690 | 1.3550 |
| bare | -0.1 | -0.1 | 1.3345 | 1.3205 |
| bare | 0.1 | -0.1 | 1.3690 | 1.3210 |
| bare | -0.1 | 0.1 | 1.3345 | 1.3555 |
| screened | 0.1 | 0.1 | 1.3853 | 1.3713 |
| screened | -0.1 | -0.1 | 1.3708 | 1.3571 |
| screened | 0.1 | -0.1 | 1.4048 | 1.3377 |
| screened | -0.1 | 0.1 | 1.3514 | 1.3908 |

Half the sum of the two kinds of shift's slopes is the answer to ↑ alone, and half their difference that to ↓ alone. With a row for each spin that answers and a column for each that is shifted, χ₀ = [[0.1725, 0.0000], [0.0000, 0.1725]] and χ = [[0.1698, -0.0973], [-0.0973, 0.1683]]. Then f = χ⁻¹ − χ₀⁻¹ = [[3.01, 5.09], [5.09, 3.09]] eV, and J = (f↑↓ + f↓↑ − f↑↑ − f↓↓) / 4 = 1.02 eV. With no numerical error f↑↓ and f↓↑ would be equal. That formula weighs the two spins equally. Under opposite shifts they really change by a = 0.2670 and b = -0.2655 per eV, and with those weights J = −((f↑↑ − f↓↑)a + (f↑↓ − f↓↓)b) / (2(a − b)) = 1.02 eV. The latter is the one quoted, and moving the printed numbers at random by their rounding moves it by 0.017 eV.

#### W (atom 27), in a cell of 56 atoms

The cell is the primitive one repeated 2×1×1, which puts the shifted atom's nearest image 8.92 Å away, and the k-mesh is 2×2×2. The shifted atom is made a species of its own, so these outputs number the ions anew, with it as ion 1. Of the other W, ion 52 lies 3.67 Å from it, ion 53 lies 4.23 Å from it, ion 54 lies 3.63 Å from it, ion 55 lies 4.64 Å from it, ion 56 lies 6.26 Å from it.

The main lines of the ground state's input and its cycles, both from its last start if it needed several, the shell's occupation matrix for each spin, and the charges and moments:

```
ENCUT = 500
LASPH = True
LMAXMIX = 6
EDIFF = 1.12e-06
ISMEAR = 0
SIGMA = 0.03
ISPIN = 2
METAGGA = R2SCAN
LDAU = True
LDAUTYPE = 3
LDAUL = 2 -1 -1 2
LDAUU = 0 0 0 0
LDAUJ = 0 0 0 0
ISTART = 0
ICHARG = 2
```

```
       N       E                     dE             d eps       ncg     rms          rms(c)
DAV:   1     0.693713786368E+04    0.69371E+04   -0.28620E+05  9744   0.179E+03
DAV:   2    -0.326712652298E+03   -0.72639E+04   -0.69566E+04 12808   0.992E+02
DAV:   3    -0.120902441910E+04   -0.88231E+03   -0.85274E+03 15056   0.316E+02
DAV:   4    -0.125827082523E+04   -0.49246E+02   -0.47279E+02 14488   0.791E+01
DAV:   5    -0.126232536031E+04   -0.40545E+01   -0.39048E+01 15288   0.198E+01
DAV:   6    -0.126281197553E+04   -0.48662E+00   -0.47124E+00 15264   0.569E+00    0.135E+02
DAV:   7    -0.922413197683E+03    0.34040E+03   -0.15400E+02 15160   0.477E+01    0.116E+02
DAV:   8    -0.900437520633E+03    0.21976E+02   -0.13785E+02 13480   0.426E+01    0.861E+01
DAV:   9    -0.926407557093E+03   -0.25970E+02   -0.10407E+02 15688   0.603E+01    0.435E+01
DAV:  10    -0.903320240727E+03    0.23087E+02   -0.30996E+01 13728   0.263E+01    0.190E+01
DAV:  11    -0.901995824729E+03    0.13244E+01   -0.15408E+01 13680   0.140E+01    0.696E+00
DAV:  12    -0.902052290396E+03   -0.56466E-01   -0.17871E+00 14904   0.595E+00    0.706E+00
DAV:  13    -0.902034127503E+03    0.18163E-01   -0.26760E-01 13616   0.245E+00    0.407E+00
DAV:  14    -0.902095935601E+03   -0.61808E-01   -0.20905E-01 13944   0.201E+00    0.296E+00
DAV:  15    -0.902090088992E+03    0.58466E-02   -0.14618E-01 13448   0.177E+00    0.131E+00
DAV:  16    -0.902093306379E+03   -0.32174E-02   -0.24618E-02 14048   0.665E-01    0.538E-01
DAV:  17    -0.902093062973E+03    0.24341E-03   -0.38565E-03 13304   0.246E-01    0.238E-01
DAV:  18    -0.902093261339E+03   -0.19837E-03   -0.58929E-04 14480   0.127E-01    0.221E-01
DAV:  19    -0.902093345004E+03   -0.83665E-04   -0.43192E-04 13512   0.794E-02    0.740E-02
DAV:  20    -0.902093378682E+03   -0.33677E-04   -0.18978E-04 14376   0.679E-02    0.479E-02
DAV:  21    -0.902093380030E+03   -0.13481E-05   -0.42956E-05 13824   0.359E-02    0.221E-02
DAV:  22    -0.902093378051E+03    0.19788E-05   -0.12114E-05 12192   0.144E-02    0.109E-02
DAV:  23    -0.902093375718E+03    0.23325E-05   -0.14361E-06  5760   0.808E-03    0.595E-03
DAV:  24    -0.902093374780E+03    0.93840E-06   -0.13958E-06  5600   0.552E-03
   1 F= -.90209337E+03 E0= -.90209337E+03  d E =-.190265E-06  mag=     4.0000
```

```
spin component  1
  0.2594  0.0311  0.0029  0.0289 -0.0166
  0.0311  0.3068 -0.0117 -0.0023 -0.0058
  0.0029 -0.0117  0.2436  0.0164 -0.0196
  0.0289 -0.0023  0.0164  0.2792 -0.0372
 -0.0166 -0.0058 -0.0196 -0.0372  0.2891
spin component  2
  0.2568  0.0319  0.0029  0.0283 -0.0124
  0.0319  0.3058 -0.0103 -0.0012 -0.0055
  0.0029 -0.0103  0.2339  0.0201 -0.0205
  0.0283 -0.0012  0.0201  0.2797 -0.0371
 -0.0124 -0.0055 -0.0205 -0.0371  0.2880
```

```
 total charge
# of ion       s       p       d       f       tot
    1        2.804   6.100   2.689   0.266  11.860
   52        2.807   6.096   2.713   0.263  11.878
   53        2.804   6.100   2.689   0.266  11.860
   54        2.807   6.096   2.713   0.263  11.878
   55        2.804   6.100   2.689   0.266  11.860
   56        2.804   6.100   2.689   0.266  11.860

 magnetization (x)
# of ion       s       p       d       f       tot
    1        0.002   0.000   0.014   0.002   0.017
   52       -0.000  -0.000   0.006  -0.001   0.005
   53        0.002   0.000   0.014   0.002   0.017
   54       -0.000  -0.000   0.006  -0.001   0.005
   55        0.002   0.000   0.014   0.002   0.017
   56        0.002   0.000   0.014   0.002   0.017
```

The two traces add to 1.3781 + 1.3642 = 2.7423 d electrons. The table of charges is a slightly different projection, and has 2.689. A run with the density held has this input, and a self-consistent one ICHARG = 1 in place of 11:

```
ENCUT = 500
LASPH = True
LMAXMIX = 6
EDIFF = 1.12e-06
ISMEAR = 0
SIGMA = 0.03
ISPIN = 2
METAGGA = R2SCAN
LDAU = True
LDAUTYPE = 3
LDAUL = 2 -1 -1 2
LDAUU = 0.1 0.0 0.0 0.0
LDAUJ = 0.1 0.0 0.0 0.0
ISTART = 1
ICHARG = 11
```

With the density held, and LDAUU = 0 and LDAUJ = 0, which should give back the ground state:

```
DAV:   5    -0.902093374374E+03   -0.98007E-08   -0.10058E-07  5088   0.137E-03
DAV:   6    -0.902093374380E+03   -0.58499E-08   -0.61363E-08  5064   0.115E-03
   1 F= -.90209337E+03 E0= -.90209337E+03  d E =-.189716E-06  mag=     4.0000

 total charge
# of ion       s       p       d       f       tot
    1        2.804   6.100   2.689   0.266  11.859
   52        2.807   6.096   2.713   0.263  11.878
   53        2.804   6.100   2.689   0.266  11.860
   54        2.807   6.096   2.713   0.263  11.878
   55        2.804   6.100   2.689   0.266  11.860
   56        2.804   6.100   2.689   0.266  11.860

 magnetization (x)
# of ion       s       p       d       f       tot
    1        0.002   0.000   0.014   0.002   0.017
   52       -0.000  -0.000   0.006  -0.001   0.005
   53        0.002   0.000   0.014   0.002   0.017
   54       -0.000  -0.000   0.006  -0.001   0.005
   55        0.002   0.000   0.014   0.002   0.017
   56        0.002   0.000   0.014   0.002   0.017
```

With the density held, and LDAUU = 0.1 and LDAUJ = 0.1:

```
DAV:   5    -0.902369368345E+03   -0.14655E-06   -0.14568E-06  5128   0.441E-03
DAV:   6    -0.902369368434E+03   -0.88825E-07   -0.89046E-07  5072   0.359E-03
   1 F= -.90236937E+03 E0= -.90236937E+03  d E =-.187464E-06  mag=     4.0000

 total charge
# of ion       s       p       d       f       tot
    1        2.804   6.100   2.724   0.266  11.894
   52        2.807   6.096   2.713   0.263  11.878
   53        2.804   6.100   2.689   0.266  11.859
   54        2.807   6.096   2.713   0.263  11.878
   55        2.804   6.100   2.689   0.266  11.859
   56        2.804   6.100   2.689   0.266  11.860

 magnetization (x)
# of ion       s       p       d       f       tot
    1        0.002   0.000   0.014   0.002   0.017
   52       -0.000  -0.000   0.006  -0.001   0.005
   53        0.002   0.000   0.014   0.002   0.017
   54       -0.000  -0.000   0.006  -0.001   0.005
   55        0.002   0.000   0.014   0.002   0.017
   56        0.002   0.000   0.014   0.002   0.017
```

With the density held, and LDAUU = -0.1 and LDAUJ = -0.1:

```
DAV:   5    -0.901820908428E+03   -0.15565E-06   -0.15559E-06  5152   0.462E-03
DAV:   6    -0.901820908521E+03   -0.93118E-07   -0.93828E-07  5064   0.364E-03
   1 F= -.90182091E+03 E0= -.90182091E+03  d E =-.191933E-06  mag=     4.0000

 total charge
# of ion       s       p       d       f       tot
    1        2.804   6.100   2.655   0.266  11.825
   52        2.807   6.096   2.713   0.263  11.878
   53        2.804   6.100   2.690   0.266  11.860
   54        2.807   6.096   2.713   0.263  11.878
   55        2.804   6.100   2.689   0.266  11.860
   56        2.804   6.100   2.689   0.266  11.860

 magnetization (x)
# of ion       s       p       d       f       tot
    1        0.002   0.000   0.014   0.002   0.017
   52       -0.000  -0.000   0.006  -0.001   0.005
   53        0.002   0.000   0.014   0.002   0.017
   54       -0.000  -0.000   0.006  -0.001   0.005
   55        0.002   0.000   0.014   0.002   0.017
   56        0.002   0.000   0.014   0.002   0.017
```

Self-consistent, with LDAUU = 0.1 and LDAUJ = 0.1:

```
DAV:   9    -0.902368314973E+03   -0.16880E-08   -0.37013E-07  5080   0.308E-03    0.208E-02
DAV:  10    -0.902368315035E+03   -0.62595E-07   -0.15987E-07  5032   0.148E-03
   1 F= -.90236832E+03 E0= -.90236831E+03  d E =-.190359E-06  mag=     4.0000

spin component  1
  0.2609  0.0310  0.0029  0.0289 -0.0166
  0.0310  0.3081 -0.0118 -0.0023 -0.0058
  0.0029 -0.0118  0.2451  0.0163 -0.0195
  0.0289 -0.0023  0.0163  0.2806 -0.0370
 -0.0166 -0.0058 -0.0195 -0.0370  0.2905
spin component  2
  0.2583  0.0318  0.0029  0.0284 -0.0124
  0.0318  0.3071 -0.0103 -0.0012 -0.0056
  0.0029 -0.0103  0.2354  0.0201 -0.0204
  0.0284 -0.0012  0.0201  0.2811 -0.0369
 -0.0124 -0.0056 -0.0204 -0.0369  0.2893
```

The traces are 1.3852 + 1.3712 = 2.7564.

Self-consistent, with LDAUU = -0.1 and LDAUJ = -0.1:

```
DAV:   9    -0.901819873110E+03   -0.11903E-07   -0.34696E-07  5072   0.293E-03    0.200E-02
DAV:  10    -0.901819873126E+03   -0.15934E-07   -0.13657E-07  5008   0.152E-03
   1 F= -.90181987E+03 E0= -.90181987E+03  d E =-.187687E-06  mag=     4.0000

spin component  1
  0.2579  0.0312  0.0029  0.0289 -0.0166
  0.0312  0.3056 -0.0117 -0.0023 -0.0058
  0.0029 -0.0117  0.2420  0.0164 -0.0197
  0.0289 -0.0023  0.0164  0.2777 -0.0373
 -0.0166 -0.0058 -0.0197 -0.0373  0.2878
spin component  2
  0.2553  0.0320  0.0029  0.0283 -0.0125
  0.0320  0.3045 -0.0103 -0.0012 -0.0055
  0.0029 -0.0103  0.2324  0.0202 -0.0206
  0.0283 -0.0012  0.0202  0.2783 -0.0373
 -0.0125 -0.0055 -0.0206 -0.0373  0.2866
```

The traces are 1.3710 + 1.3571 = 2.7281.

With the density held, and LDAUU = 0.1 and LDAUJ = -0.1:

```
DAV:   5    -0.902096526959E+03   -0.15393E-06   -0.15363E-06  5144   0.453E-03
DAV:   6    -0.902096527052E+03   -0.92885E-07   -0.93693E-07  5064   0.365E-03
   1 F= -.90209653E+03 E0= -.90209653E+03  d E =-.187425E-06  mag=     4.0000

 total charge
# of ion       s       p       d       f       tot
    1        2.804   6.100   2.690   0.266  11.860
   52        2.807   6.096   2.713   0.263  11.878
   53        2.804   6.100   2.689   0.266  11.860
   54        2.807   6.096   2.713   0.263  11.878
   55        2.804   6.100   2.689   0.266  11.860
   56        2.804   6.100   2.689   0.266  11.860

 magnetization (x)
# of ion       s       p       d       f       tot
    1        0.002   0.000   0.048   0.002   0.052
   52       -0.000  -0.000   0.006  -0.001   0.005
   53        0.002   0.000   0.014   0.002   0.017
   54       -0.000  -0.000   0.006  -0.001   0.005
   55        0.002   0.000   0.014   0.002   0.017
   56        0.002   0.000   0.014   0.002   0.017
```

With the density held, and LDAUU = -0.1 and LDAUJ = 0.1:

```
DAV:   5    -0.902093749814E+03   -0.14711E-06   -0.14764E-06  5136   0.450E-03
DAV:   6    -0.902093749903E+03   -0.89065E-07   -0.89181E-07  5072   0.358E-03
   1 F= -.90209375E+03 E0= -.90209375E+03  d E =-.191976E-06  mag=     4.0000

 total charge
# of ion       s       p       d       f       tot
    1        2.804   6.100   2.690   0.266  11.860
   52        2.807   6.096   2.713   0.263  11.878
   53        2.804   6.100   2.689   0.266  11.860
   54        2.807   6.096   2.713   0.263  11.878
   55        2.804   6.100   2.689   0.266  11.860
   56        2.804   6.100   2.689   0.266  11.860

 magnetization (x)
# of ion       s       p       d       f       tot
    1        0.002   0.000  -0.021   0.002  -0.017
   52       -0.000   0.000   0.006  -0.001   0.005
   53        0.002   0.000   0.014   0.002   0.017
   54       -0.000   0.000   0.006  -0.001   0.005
   55        0.002   0.000   0.014   0.002   0.017
   56        0.002   0.000   0.014   0.002   0.017
```

Self-consistent, with LDAUU = 0.1 and LDAUJ = -0.1:

```
DAV:   9    -0.902097420325E+03   -0.18031E-06   -0.59400E-07  5112   0.313E-03    0.285E-03
DAV:  10    -0.902097420413E+03   -0.87923E-07   -0.32636E-07  5032   0.282E-03
   1 F= -.90209742E+03 E0= -.90209742E+03  d E =-.187306E-06  mag=     4.0000

spin component  1
  0.2653  0.0302  0.0030  0.0290 -0.0165
  0.0302  0.3107 -0.0118 -0.0022 -0.0058
  0.0030 -0.0118  0.2502  0.0160 -0.0187
  0.0290 -0.0022  0.0160  0.2844 -0.0357
 -0.0165 -0.0058 -0.0187 -0.0357  0.2942
spin component  2
  0.2509  0.0328  0.0028  0.0282 -0.0127
  0.0328  0.3019 -0.0102 -0.0013 -0.0054
  0.0028 -0.0102  0.2277  0.0204 -0.0212
  0.0282 -0.0013  0.0204  0.2743 -0.0386
 -0.0127 -0.0054 -0.0212 -0.0386  0.2829
```

The traces are 1.4048 + 1.3377 = 2.7425.

Self-consistent, with LDAUU = -0.1 and LDAUJ = 0.1:

```
DAV:   9    -0.902094643788E+03   -0.10416E-06   -0.43780E-07  5128   0.292E-03    0.186E-03
DAV:  10    -0.902094643835E+03   -0.46581E-07   -0.31972E-07  5032   0.247E-03
   1 F= -.90209464E+03 E0= -.90209464E+03  d E =-.190784E-06  mag=     4.0000

spin component  1
  0.2535  0.0320  0.0028  0.0288 -0.0167
  0.0320  0.3029 -0.0116 -0.0024 -0.0057
  0.0028 -0.0116  0.2370  0.0168 -0.0205
  0.0288 -0.0024  0.0168  0.2739 -0.0386
 -0.0167 -0.0057 -0.0205 -0.0386  0.2841
spin component  2
  0.2628  0.0310  0.0030  0.0285 -0.0122
  0.0310  0.3097 -0.0104 -0.0011 -0.0056
  0.0030 -0.0104  0.2402  0.0198 -0.0197
  0.0285 -0.0011  0.0198  0.2851 -0.0356
 -0.0122 -0.0056 -0.0197 -0.0356  0.2930
```

The traces are 1.3514 + 1.3908 = 2.7422.

For shifts of ±0.1 eV, χ₀ = (2.724 − 2.655) / 0.2 = 0.34500 and χ = (2.7564 − 2.7281) / 0.2 = 0.14150 electrons per eV. So U = 1/χ − 1/χ₀ = 7.07 − 2.90 = 4.17 eV, which the rounding of the printed numbers leaves uncertain by 0.04.

The energy falls by Nα + χα²/2, so the last cycles' energies give the same quantities by another road: χ₀ = (2 × (-902.0933744) − (-902.3693684) − (-901.8209085)) / 0.1² = 0.35282, and χ = (2 × (-902.0933748) − (-902.3683150) − (-901.8198731)) / 0.1² = 0.14386. From these U = 4.12 eV.

For Hund's J the two spins are counted apart. With the density held they are half the sum and half the difference of the charge and the moment.

| Run | Lowering of ↑ (eV) | Of ↓ (eV) | ↑ electrons | ↓ electrons |
| --- | --- | --- | --- | --- |
| bare | 0.1 | 0.1 | 1.3690 | 1.3550 |
| bare | -0.1 | -0.1 | 1.3345 | 1.3205 |
| bare | 0.1 | -0.1 | 1.3690 | 1.3210 |
| bare | -0.1 | 0.1 | 1.3345 | 1.3555 |
| screened | 0.1 | 0.1 | 1.3852 | 1.3712 |
| screened | -0.1 | -0.1 | 1.3710 | 1.3571 |
| screened | 0.1 | -0.1 | 1.4048 | 1.3377 |
| screened | -0.1 | 0.1 | 1.3514 | 1.3908 |

Half the sum of the two kinds of shift's slopes is the answer to ↑ alone, and half their difference that to ↓ alone. With a row for each spin that answers and a column for each that is shifted, χ₀ = [[0.1725, 0.0000], [0.0000, 0.1725]] and χ = [[0.1690, -0.0980], [-0.0975, 0.1680]]. Then f = χ⁻¹ − χ₀⁻¹ = [[3.12, 5.20], [5.18, 3.17]] eV, and J = (f↑↓ + f↓↑ − f↑↑ − f↓↓) / 4 = 1.02 eV. With no numerical error f↑↓ and f↓↑ would be equal. That formula weighs the two spins equally. Under opposite shifts they really change by a = 0.2670 and b = -0.2655 per eV, and with those weights J = −((f↑↑ − f↓↑)a + (f↑↓ − f↓↓)b) / (2(a − b)) = 1.02 eV. The latter is the one quoted, and moving the printed numbers at random by their rounding moves it by 0.017 eV.

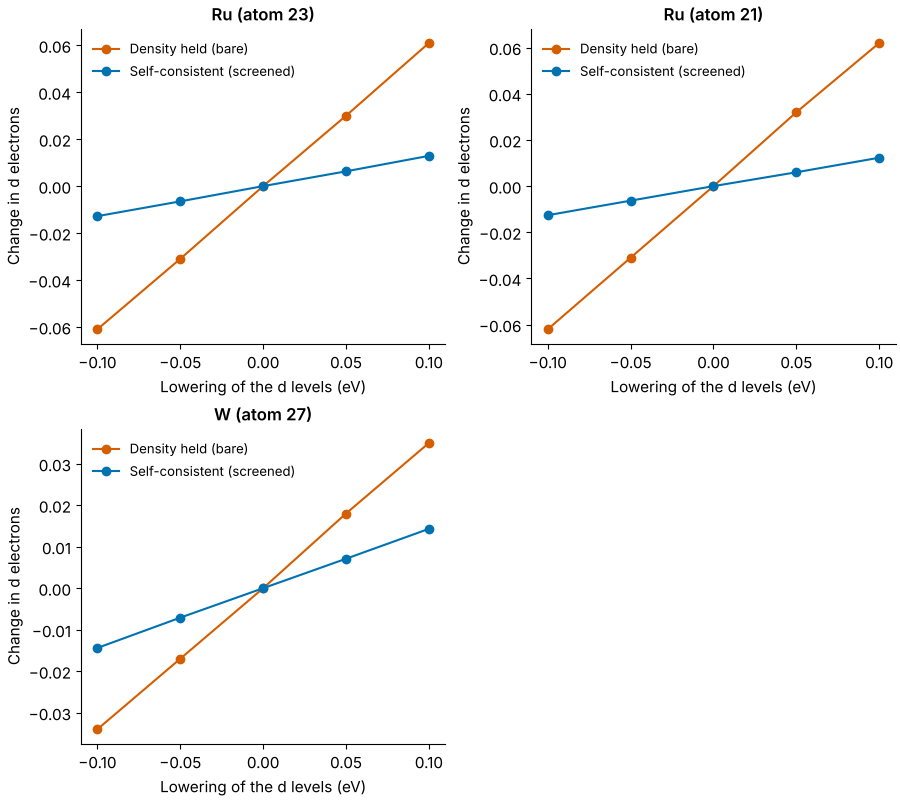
The electrons that one atom's shell gains as its levels are lowered, in the cell of 28 atoms. U is the inverse slope of the screened line less that of the bare one.

#### Results of the linear response

Ru (atom 23) has U = 6.11 eV in the cell of 56 atoms, from the counts. Its errors are 0.04 eV from the printed digits, 0.01 eV from the difference between counts and energies, 0.03 eV from halving the shift (by the energies), 0.03 eV from the change from the smaller cell, or 0.06 eV in quadrature. Its J is 0.74 ± 0.02 eV, with 0.01 from the printed digits, 0.00 from the weighting of the spins, 0.02 from the cell.

Ru (atom 21) has U = 6.35 eV in the cell of 56 atoms, from the counts. Its errors are 0.04 eV from the printed digits, 0.03 eV from the difference between counts and energies, 0.03 eV from halving the shift (by the energies), 0.07 eV from the change from the smaller cell, or 0.09 eV in quadrature. Its J is 0.87 ± 0.02 eV, with 0.01 from the printed digits, 0.00 from the weighting of the spins, 0.02 from the cell.

W (atom 27) has U = 4.17 eV in the cell of 56 atoms, from the counts. Its errors are 0.04 eV from the printed digits, 0.05 eV from the difference between counts and energies, 0.02 eV from halving the shift (by the energies), 0.10 eV from the change from the smaller cell, or 0.12 eV in quadrature. Its J is 1.02 ± 0.02 eV, with 0.02 from the printed digits, 0.00 from the weighting of the spins, 0.00 from the cell.

### The U that is adopted

All of this crystal's polymorphs share one U for each element, so that their results can be compared. It was fixed on polymorph F3, and is rounded to 0.1 eV. Ru takes the U that matches HSE06's moment, since a d shell's sharing of electrons with its neighbours sets bond lengths and magnetic couplings. W gets none.

| Element | U (eV) | Fixed by |
| --- | --- | --- |
| Ru | 1.8 | HSE06's moment |

```
```

### Limits

The open shells' moments start with some opposed to the others. That need not be the lowest spin order, so gaps in another order or on another k-mesh will differ. There is no spin–orbit coupling, and the atoms are held where r²SCAN+rVV10 put them. The runs leave out rVV10. A U belongs to the projectors on which it acts, here those of VASP's Ru_sv_GW, W_sv_GW, and doesn't carry over to another code or another PAW file. Only the atoms named were shifted. Any other kind of site may answer differently, which the errors leave out. A matched U is a fit to HSE06, and the linear response's is a curvature of r²SCAN's energy, so the two need not agree, and neither's error covers their difference. The scan gives the same U to every open shell, so its gaps answer to those shells together. Every W has under 0.3 μB in HSE06, which is too little to match.

## Molecular dynamics of Ru5W3O20, polymorph F3

Classical molecular dynamics in a learned interatomic potential, by velocity Verlet with stochastic rescaling of the velocities and of the cell, which sample the constant-temperature, constant-pressure ensemble. It asks whether the structure survives heat, where it melts, and how its atoms move. The nuclei are classical, which overstates the heat capacity and the expansion of light or stiffly bound atoms near room temperature, and understates their motion. The potential has no explicit electrons or spins. The runs last tens of picoseconds in small boxes, so surviving them shows that nothing happens quickly, and says nothing of slow decomposition.

Polymorph F3 has several orderings. Only F3-1 was run, and it stands for orderings that have 99% of the weight at 300 K. No run is long enough for the orderings to come to equilibrium, so each keeps the one that it began with unless atoms are seen to move.

### The box

Relaxed again in the learned potential, the cell has 28 atoms, with a = 4.624, b = 8.882 and c = 8.929 Å, α = 119.8°, β = 75.1° and γ = 89.8°. Its volume is 10.853 Å³ per atom, 1.0% less than in r²SCAN+rVV10. This is the smallest cell with its shortest edges, and all directions below refer to it.

| Atom | Element | x | y | z |
| --- | --- | --- | --- | --- |
| 1 | O | 0.9731 | 0.4587 | 0.6970 |
| 2 | O | 0.9401 | 0.5944 | 0.4943 |
| 3 | O | 0.5793 | 0.3796 | 0.4921 |
| 4 | O | 0.3298 | 0.2384 | 0.6970 |
| 5 | O | 0.1213 | 0.4239 | 0.1012 |
| 6 | O | 0.1315 | 0.9260 | 0.1155 |
| 7 | O | 0.7530 | 0.1895 | 0.1155 |
| 8 | O | 0.3592 | 0.5692 | 0.8776 |
| 9 | O | 0.5405 | 0.5458 | 0.3202 |
| 10 | O | 0.1736 | 0.2583 | 0.2892 |
| 11 | O | 0.7632 | 0.3084 | 0.8776 |
| 12 | O | 0.7062 | 0.8246 | 0.9026 |
| 13 | O | 0.5372 | 0.0309 | 0.2892 |
| 14 | O | 0.3558 | 0.7229 | 0.6779 |
| 15 | O | 0.9286 | 0.1125 | 0.4921 |
| 16 | O | 0.9663 | 0.9550 | 0.6779 |
| 17 | O | 0.5656 | 0.8999 | 0.4943 |
| 18 | O | 0.7775 | 0.6773 | 0.1012 |
| 19 | O | 0.3912 | 0.0780 | 0.9026 |
| 20 | O | 0.1393 | 0.7744 | 0.3202 |
| 21 | Ru | 0.0482 | 0.4518 | 0.9037 |
| 22 | Ru | 0.6354 | 0.5925 | 0.7000 |
| 23 | Ru | 0.2433 | 0.7567 | 0.5133 |
| 24 | Ru | 0.2526 | 0.2474 | 0.4948 |
| 25 | Ru | 0.6646 | 0.1075 | 0.7000 |
| 26 | W | 0.4699 | 0.0301 | 0.0602 |
| 27 | W | 0.8694 | 0.3994 | 0.2713 |
| 28 | W | 0.8593 | 0.8719 | 0.2713 |

It was repeated 3×2×2 times, which gives 336 atoms and a box 13.2 Å wide at its narrowest. The time step was 2 fs, set by the lightest atom.

### Heating until it flows

Three independent runs began at 100 K and were heated at 20 K/ps at zero pressure, with the cell free to change size and shape. The first run's table has every element. Each row is a mean over 2 ps. An element's order is the projection of its 20 strongest Bragg amplitudes on those of the crystal at rest, Re Σ F(hkl) F₀(hkl)* / Σ |F₀(hkl)|². Vibration lowers it gently, and melting takes it to 0. Its move is the mean squared shift, in Å², of its atoms' mean positions since two rows before. The order counts as lost from where its mean over the atoms stays under 0.25, which sliding layers or turning groups can bring about too. The box flows from where every element's move stays over 1.5 Å².

| T (K) | Enthalpy (meV/atom) | V (Å³/atom) | O order | Ru order | W order | Mean order | O move | Ru move | W move |
| --- | --- | --- | --- | --- | --- | --- | --- | --- | --- |
| 120 | 0.0 | 10.880 | 0.99 | 1.00 | 1.00 | 0.99 | 0.00 | 0.00 | 0.00 |
| 160 | 8.9 | 10.873 | 0.98 | 1.00 | 1.00 | 0.99 | 0.00 | 0.00 | 0.00 |
| 200 | 20.2 | 10.888 | 0.98 | 1.00 | 1.00 | 0.99 | 0.00 | 0.00 | 0.00 |
| 240 | 32.1 | 10.900 | 0.98 | 0.99 | 1.00 | 0.98 | 0.00 | 0.00 | 0.00 |
| 280 | 42.9 | 10.909 | 0.97 | 0.99 | 0.99 | 0.98 | 0.00 | 0.00 | 0.00 |
| 320 | 49.8 | 10.898 | 0.97 | 0.99 | 0.99 | 0.98 | 0.00 | 0.00 | 0.00 |
| 360 | 63.2 | 10.930 | 0.97 | 0.99 | 0.99 | 0.97 | 0.00 | 0.00 | 0.00 |
| 400 | 72.4 | 10.919 | 0.96 | 0.99 | 0.99 | 0.97 | 0.00 | 0.00 | 0.00 |
| 440 | 83.5 | 10.921 | 0.96 | 0.99 | 0.99 | 0.97 | 0.00 | 0.00 | 0.00 |
| 480 | 93.5 | 10.928 | 0.95 | 0.99 | 0.99 | 0.96 | 0.00 | 0.00 | 0.00 |
| 520 | 105.8 | 10.948 | 0.95 | 0.99 | 0.99 | 0.96 | 0.00 | 0.00 | 0.00 |
| 560 | 114.9 | 10.932 | 0.95 | 0.99 | 0.99 | 0.96 | 0.00 | 0.00 | 0.00 |
| 600 | 124.6 | 10.974 | 0.94 | 0.98 | 0.99 | 0.95 | 0.00 | 0.00 | 0.00 |
| 640 | 135.8 | 10.976 | 0.94 | 0.98 | 0.99 | 0.95 | 0.00 | 0.00 | 0.00 |
| 680 | 150.8 | 10.975 | 0.94 | 0.98 | 0.98 | 0.95 | 0.00 | 0.00 | 0.00 |
| 720 | 160.9 | 11.008 | 0.93 | 0.98 | 0.98 | 0.94 | 0.00 | 0.00 | 0.00 |
| 760 | 165.5 | 11.006 | 0.92 | 0.98 | 0.98 | 0.94 | 0.00 | 0.00 | 0.00 |
| 800 | 185.4 | 11.000 | 0.92 | 0.98 | 0.98 | 0.94 | 0.00 | 0.00 | 0.00 |
| 840 | 196.3 | 11.009 | 0.92 | 0.98 | 0.98 | 0.94 | 0.00 | 0.00 | 0.00 |
| 880 | 200.7 | 11.000 | 0.92 | 0.97 | 0.98 | 0.93 | 0.00 | 0.00 | 0.00 |
| 920 | 217.3 | 11.028 | 0.91 | 0.97 | 0.98 | 0.93 | 0.00 | 0.00 | 0.00 |
| 960 | 225.0 | 11.063 | 0.90 | 0.97 | 0.97 | 0.92 | 0.00 | 0.00 | 0.00 |
| 1000 | 236.2 | 11.060 | 0.90 | 0.97 | 0.98 | 0.92 | 0.00 | 0.00 | 0.00 |
| 1040 | 256.2 | 11.090 | 0.89 | 0.97 | 0.97 | 0.91 | 0.00 | 0.00 | 0.00 |
| 1080 | 265.8 | 11.098 | 0.89 | 0.97 | 0.98 | 0.92 | 0.00 | 0.00 | 0.00 |
| 1120 | 272.1 | 11.093 | 0.89 | 0.97 | 0.97 | 0.91 | 0.00 | 0.00 | 0.00 |
| 1160 | 284.7 | 11.086 | 0.89 | 0.97 | 0.97 | 0.91 | 0.00 | 0.00 | 0.00 |
| 1200 | 293.9 | 11.099 | 0.88 | 0.96 | 0.97 | 0.91 | 0.00 | 0.00 | 0.00 |
| 1240 | 301.5 | 11.101 | 0.88 | 0.96 | 0.96 | 0.90 | 0.00 | 0.00 | 0.00 |
| 1280 | 317.5 | 11.079 | 0.88 | 0.96 | 0.96 | 0.90 | 0.00 | 0.00 | 0.00 |
| 1320 | 323.5 | 11.119 | 0.87 | 0.96 | 0.96 | 0.89 | 0.00 | 0.00 | 0.00 |
| 1360 | 338.0 | 11.158 | 0.86 | 0.96 | 0.96 | 0.89 | 0.00 | 0.00 | 0.00 |
| 1400 | 342.8 | 11.148 | 0.86 | 0.96 | 0.96 | 0.89 | 0.00 | 0.00 | 0.00 |
| 1440 | 345.9 | 11.121 | 0.87 | 0.95 | 0.96 | 0.89 | 0.00 | 0.00 | 0.00 |
| 1480 | 376.5 | 11.141 | 0.85 | 0.95 | 0.96 | 0.88 | 0.00 | 0.00 | 0.00 |
| 1520 | 375.6 | 11.198 | 0.85 | 0.96 | 0.96 | 0.88 | 0.00 | 0.00 | 0.00 |
| 1560 | 400.8 | 11.234 | 0.83 | 0.95 | 0.96 | 0.87 | 0.00 | 0.00 | 0.00 |
| 1600 | 405.9 | 11.210 | 0.83 | 0.94 | 0.95 | 0.87 | 0.00 | 0.00 | 0.00 |
| 1640 | 400.9 | 11.230 | 0.83 | 0.95 | 0.95 | 0.86 | 0.00 | 0.00 | 0.00 |
| 1680 | 416.9 | 11.244 | 0.82 | 0.94 | 0.95 | 0.86 | 0.00 | 0.00 | 0.00 |
| 1720 | 460.4 | 11.247 | 0.81 | 0.94 | 0.95 | 0.85 | 0.00 | 0.00 | 0.00 |
| 1760 | 468.3 | 11.263 | 0.81 | 0.94 | 0.94 | 0.85 | 0.00 | 0.00 | 0.00 |
| 1800 | 479.8 | 11.277 | 0.81 | 0.94 | 0.94 | 0.84 | 0.00 | 0.00 | 0.00 |
| 1840 | 486.8 | 11.222 | 0.80 | 0.94 | 0.95 | 0.84 | 0.00 | 0.00 | 0.00 |
| 1880 | 489.4 | 11.260 | 0.81 | 0.93 | 0.95 | 0.85 | 0.00 | 0.00 | 0.00 |
| 1920 | 514.7 | 11.365 | 0.79 | 0.93 | 0.94 | 0.83 | 0.00 | 0.00 | 0.00 |
| 1960 | 516.6 | 11.365 | 0.79 | 0.93 | 0.94 | 0.83 | 0.00 | 0.00 | 0.00 |
| 2000 | 516.8 | 11.311 | 0.80 | 0.94 | 0.95 | 0.84 | 0.00 | 0.00 | 0.00 |
| 2040 | 541.5 | 11.318 | 0.78 | 0.93 | 0.94 | 0.83 | 0.00 | 0.00 | 0.00 |
| 2080 | 546.2 | 11.383 | 0.78 | 0.93 | 0.95 | 0.83 | 0.00 | 0.00 | 0.00 |
| 2120 | 550.8 | 11.370 | 0.78 | 0.92 | 0.93 | 0.82 | 0.00 | 0.00 | 0.00 |
| 2160 | 584.6 | 11.466 | 0.75 | 0.91 | 0.93 | 0.80 | 0.00 | 0.00 | 0.00 |
| 2200 | 595.6 | 11.448 | 0.76 | 0.93 | 0.94 | 0.81 | 0.00 | 0.00 | 0.00 |
| 2240 | 581.1 | 11.465 | 0.76 | 0.92 | 0.94 | 0.81 | 0.00 | 0.00 | 0.00 |
| 2280 | 609.2 | 11.458 | 0.76 | 0.91 | 0.94 | 0.80 | 0.00 | 0.00 | 0.00 |
| 2320 | 639.0 | 11.500 | 0.74 | 0.91 | 0.92 | 0.79 | 0.00 | 0.00 | 0.00 |
| 2360 | 654.1 | 11.490 | 0.72 | 0.90 | 0.91 | 0.77 | 0.00 | 0.00 | 0.00 |
| 2400 | 676.9 | 11.636 | 0.72 | 0.89 | 0.91 | 0.77 | 0.00 | 0.00 | 0.00 |
| 2440 | 676.9 | 11.535 | 0.72 | 0.90 | 0.92 | 0.77 | 0.00 | 0.00 | 0.00 |
| 2480 | 676.9 | 11.614 | 0.73 | 0.90 | 0.91 | 0.78 | 0.00 | 0.00 | 0.00 |
| 2520 | 710.4 | 11.612 | 0.71 | 0.89 | 0.91 | 0.77 | 0.00 | 0.01 | 0.00 |
| 2560 | 717.3 | 11.666 | 0.69 | 0.88 | 0.91 | 0.75 | 0.00 | 0.00 | 0.00 |
| 2600 | 733.9 | 11.689 | 0.68 | 0.88 | 0.88 | 0.74 | 0.01 | 0.01 | 0.07 |
| 2640 | 788.0 | 11.766 | 0.64 | 0.84 | 0.84 | 0.70 | 0.01 | 0.08 | 0.19 |
| 2680 | 803.9 | 11.882 | 0.62 | 0.80 | 0.84 | 0.68 | 0.01 | 0.16 | 0.08 |
| 2720 | 778.3 | 11.735 | 0.67 | 0.84 | 0.85 | 0.72 | 0.01 | 0.07 | 0.04 |
| 2760 | 813.3 | 11.868 | 0.64 | 0.83 | 0.83 | 0.69 | 0.01 | 0.07 | 0.11 |
| 2800 | 841.5 | 12.107 | 0.60 | 0.75 | 0.79 | 0.65 | 0.03 | 0.48 | 0.13 |
| 2840 | 886.1 | 12.448 | 0.48 | 0.62 | 0.72 | 0.53 | 0.13 | 0.84 | 0.23 |
| 2880 | 1080.1 | 15.178 | 0.05 | 0.10 | 0.23 | 0.08 | 4.68 | 4.59 | 3.22 |
| 2920 | 1145.2 | 18.318 | 0.00 | 0.02 | 0.02 | 0.00 | 20.58 | 17.34 | 10.47 |
| 2960 | 1189.8 | 19.306 | -0.01 | 0.01 | 0.01 | 0.00 | 33.71 | 27.81 | 17.02 |
| 3000 | 1199.1 | 20.456 | 0.00 | 0.03 | 0.00 | 0.01 | 52.87 | 53.37 | 32.54 |
| 3040 | 1207.9 | 20.623 | 0.00 | 0.01 | 0.01 | 0.00 | 51.03 | 46.99 | 36.38 |

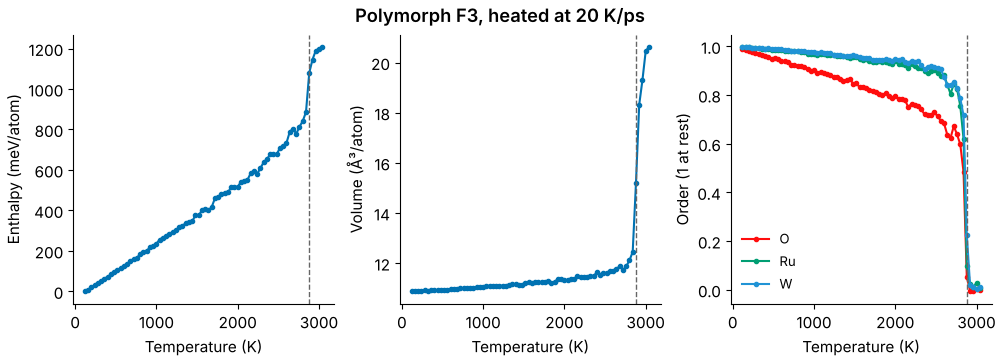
The enthalpy (from the first point), volume and each element's order as polymorph F3 is heated at 20 K/ps in the learned potential. The dashed line, at 2880 K, is where the order's mean over the atoms falls under 0.25 for good.

Heated at 20 K/ps, the crystal lost its order at about 2880 K and flowed from there. A perfect crystal with no surface superheats at this rate, so it would melt below where it flowed.

Another run, with the order's mean over the atoms, and the least move among the elements:

| T (K) | Enthalpy (meV/atom) | V (Å³/atom) | Mean order | Move |
| --- | --- | --- | --- | --- |
| 120 | 0.0 | 10.881 | 0.99 | 0.00 |
| 160 | 8.6 | 10.877 | 0.99 | 0.00 |
| 200 | 18.6 | 10.885 | 0.99 | 0.00 |
| 240 | 30.7 | 10.893 | 0.98 | 0.00 |
| 280 | 43.0 | 10.907 | 0.98 | 0.00 |
| 320 | 51.1 | 10.919 | 0.98 | 0.00 |
| 360 | 61.8 | 10.926 | 0.97 | 0.00 |
| 400 | 71.7 | 10.913 | 0.97 | 0.00 |
| 440 | 85.6 | 10.928 | 0.97 | 0.00 |
| 480 | 99.8 | 10.945 | 0.96 | 0.00 |
| 520 | 104.9 | 10.944 | 0.96 | 0.00 |
| 560 | 117.2 | 10.938 | 0.96 | 0.00 |
| 600 | 127.5 | 10.968 | 0.95 | 0.00 |
| 640 | 136.9 | 10.988 | 0.95 | 0.00 |
| 680 | 145.7 | 10.986 | 0.95 | 0.00 |
| 720 | 157.6 | 11.015 | 0.95 | 0.00 |
| 760 | 174.5 | 11.015 | 0.94 | 0.00 |
| 800 | 183.8 | 10.996 | 0.94 | 0.00 |
| 840 | 193.0 | 11.009 | 0.93 | 0.00 |
| 880 | 207.9 | 11.034 | 0.93 | 0.00 |
| 920 | 210.0 | 11.040 | 0.93 | 0.00 |
| 960 | 225.3 | 11.051 | 0.93 | 0.00 |
| 1000 | 229.9 | 11.048 | 0.93 | 0.00 |
| 1040 | 245.3 | 11.055 | 0.92 | 0.00 |
| 1080 | 253.5 | 11.069 | 0.92 | 0.00 |
| 1120 | 268.0 | 11.067 | 0.91 | 0.00 |
| 1160 | 288.2 | 11.104 | 0.90 | 0.00 |
| 1200 | 297.0 | 11.102 | 0.91 | 0.00 |
| 1240 | 311.1 | 11.107 | 0.90 | 0.00 |
| 1280 | 330.1 | 11.101 | 0.89 | 0.00 |
| 1320 | 323.0 | 11.112 | 0.89 | 0.00 |
| 1360 | 329.8 | 11.176 | 0.89 | 0.00 |
| 1400 | 339.9 | 11.134 | 0.89 | 0.00 |
| 1440 | 363.4 | 11.169 | 0.88 | 0.00 |
| 1480 | 387.8 | 11.175 | 0.87 | 0.00 |
| 1520 | 372.6 | 11.197 | 0.88 | 0.00 |
| 1560 | 402.7 | 11.238 | 0.87 | 0.00 |
| 1600 | 393.8 | 11.196 | 0.88 | 0.00 |
| 1640 | 421.8 | 11.282 | 0.86 | 0.00 |
| 1680 | 423.2 | 11.249 | 0.86 | 0.00 |
| 1720 | 438.2 | 11.246 | 0.86 | 0.00 |
| 1760 | 470.0 | 11.290 | 0.85 | 0.00 |
| 1800 | 449.1 | 11.315 | 0.86 | 0.00 |
| 1840 | 479.9 | 11.305 | 0.84 | 0.00 |
| 1880 | 491.0 | 11.305 | 0.84 | 0.00 |
| 1920 | 503.5 | 11.288 | 0.84 | 0.00 |
| 1960 | 517.5 | 11.380 | 0.83 | 0.00 |
| 2000 | 518.0 | 11.361 | 0.82 | 0.00 |
| 2040 | 538.4 | 11.332 | 0.83 | 0.00 |
| 2080 | 558.5 | 11.376 | 0.82 | 0.00 |
| 2120 | 600.4 | 11.533 | 0.80 | 0.00 |
| 2160 | 579.4 | 11.452 | 0.81 | 0.00 |
| 2200 | 577.6 | 11.432 | 0.82 | 0.00 |
| 2240 | 603.5 | 11.414 | 0.81 | 0.00 |
| 2280 | 589.7 | 11.428 | 0.81 | 0.00 |
| 2320 | 625.3 | 11.484 | 0.81 | 0.00 |
| 2360 | 636.1 | 11.509 | 0.79 | 0.00 |
| 2400 | 664.2 | 11.506 | 0.79 | 0.00 |
| 2440 | 661.6 | 11.502 | 0.78 | 0.00 |
| 2480 | 681.2 | 11.564 | 0.77 | 0.00 |
| 2520 | 698.2 | 11.569 | 0.76 | 0.00 |
| 2560 | 734.2 | 11.686 | 0.73 | 0.00 |
| 2600 | 741.5 | 11.644 | 0.73 | 0.01 |
| 2640 | 786.8 | 11.734 | 0.72 | 0.01 |
| 2680 | 785.4 | 11.816 | 0.71 | 0.01 |
| 2720 | 788.1 | 11.751 | 0.72 | 0.01 |
| 2760 | 769.8 | 11.717 | 0.73 | 0.01 |
| 2800 | 838.7 | 11.928 | 0.67 | 0.01 |
| 2840 | 972.1 | 13.302 | 0.37 | 0.27 |
| 2880 | 1119.0 | 16.386 | 0.02 | 5.62 |
| 2920 | 1155.6 | 18.298 | 0.01 | 19.14 |
| 2960 | 1185.2 | 20.343 | 0.00 | 23.61 |
| 3000 | 1197.3 | 21.527 | 0.00 | 32.65 |
| 3040 | 1240.0 | 22.775 | 0.00 | 30.70 |

Another run, with the order's mean over the atoms, and the least move among the elements:

| T (K) | Enthalpy (meV/atom) | V (Å³/atom) | Mean order | Move |
| --- | --- | --- | --- | --- |
| 120 | 0.0 | 10.872 | 0.99 | 0.00 |
| 160 | 10.7 | 10.894 | 0.99 | 0.00 |
| 200 | 21.7 | 10.882 | 0.99 | 0.00 |
| 240 | 30.8 | 10.899 | 0.98 | 0.00 |
| 280 | 42.7 | 10.904 | 0.98 | 0.00 |
| 320 | 53.7 | 10.907 | 0.98 | 0.00 |
| 360 | 63.1 | 10.915 | 0.97 | 0.00 |
| 400 | 72.0 | 10.936 | 0.97 | 0.00 |
| 440 | 84.3 | 10.939 | 0.97 | 0.00 |
| 480 | 95.5 | 10.938 | 0.97 | 0.00 |
| 520 | 101.9 | 10.959 | 0.96 | 0.00 |
| 560 | 118.7 | 10.975 | 0.96 | 0.00 |
| 600 | 125.5 | 10.955 | 0.95 | 0.00 |
| 640 | 138.5 | 10.974 | 0.95 | 0.00 |
| 680 | 148.2 | 10.992 | 0.95 | 0.00 |
| 720 | 152.8 | 10.990 | 0.95 | 0.00 |
| 760 | 172.1 | 10.999 | 0.94 | 0.00 |
| 800 | 173.7 | 10.993 | 0.94 | 0.00 |
| 840 | 188.7 | 11.002 | 0.94 | 0.00 |
| 880 | 196.3 | 11.023 | 0.94 | 0.00 |
| 920 | 219.5 | 11.032 | 0.93 | 0.00 |
| 960 | 226.1 | 11.010 | 0.93 | 0.00 |
| 1000 | 237.0 | 11.049 | 0.92 | 0.00 |
| 1040 | 243.3 | 11.016 | 0.93 | 0.00 |
| 1080 | 255.8 | 11.040 | 0.92 | 0.00 |
| 1120 | 264.8 | 11.081 | 0.92 | 0.00 |
| 1160 | 274.0 | 11.096 | 0.91 | 0.00 |
| 1200 | 282.6 | 11.104 | 0.91 | 0.00 |
| 1240 | 305.5 | 11.102 | 0.89 | 0.00 |
| 1280 | 315.8 | 11.158 | 0.90 | 0.00 |
| 1320 | 327.1 | 11.153 | 0.89 | 0.00 |
| 1360 | 333.0 | 11.147 | 0.89 | 0.00 |
| 1400 | 346.7 | 11.192 | 0.89 | 0.00 |
| 1440 | 358.3 | 11.190 | 0.89 | 0.00 |
| 1480 | 372.6 | 11.199 | 0.88 | 0.00 |
| 1520 | 391.5 | 11.223 | 0.88 | 0.00 |
| 1560 | 396.3 | 11.218 | 0.88 | 0.00 |
| 1600 | 413.5 | 11.224 | 0.86 | 0.00 |
| 1640 | 427.5 | 11.226 | 0.87 | 0.00 |
| 1680 | 438.1 | 11.247 | 0.87 | 0.00 |
| 1720 | 429.7 | 11.260 | 0.87 | 0.00 |
| 1760 | 445.6 | 11.255 | 0.85 | 0.00 |
| 1800 | 458.9 | 11.277 | 0.85 | 0.00 |
| 1840 | 478.1 | 11.291 | 0.84 | 0.00 |
| 1880 | 497.4 | 11.282 | 0.84 | 0.00 |
| 1920 | 494.9 | 11.299 | 0.84 | 0.00 |
| 1960 | 506.4 | 11.275 | 0.82 | 0.00 |
| 2000 | 525.1 | 11.309 | 0.83 | 0.00 |
| 2040 | 549.3 | 11.409 | 0.82 | 0.00 |
| 2080 | 568.2 | 11.471 | 0.81 | 0.00 |
| 2120 | 566.2 | 11.364 | 0.81 | 0.00 |
| 2160 | 571.3 | 11.417 | 0.82 | 0.00 |
| 2200 | 585.5 | 11.394 | 0.81 | 0.00 |
| 2240 | 600.1 | 11.451 | 0.80 | 0.00 |
| 2280 | 606.6 | 11.398 | 0.80 | 0.00 |
| 2320 | 599.9 | 11.424 | 0.79 | 0.00 |
| 2360 | 617.0 | 11.401 | 0.80 | 0.00 |
| 2400 | 642.1 | 11.478 | 0.78 | 0.00 |
| 2440 | 644.4 | 11.522 | 0.79 | 0.00 |
| 2480 | 679.8 | 11.554 | 0.77 | 0.00 |
| 2520 | 702.9 | 11.671 | 0.75 | 0.00 |
| 2560 | 711.5 | 11.703 | 0.76 | 0.01 |
| 2600 | 763.4 | 11.816 | 0.72 | 0.00 |
| 2640 | 785.0 | 11.814 | 0.72 | 0.01 |
| 2680 | 748.0 | 11.705 | 0.74 | 0.01 |
| 2720 | 819.9 | 11.925 | 0.69 | 0.01 |
| 2760 | 807.3 | 11.961 | 0.69 | 0.01 |
| 2800 | 815.9 | 11.899 | 0.66 | 0.02 |
| 2840 | 880.0 | 12.287 | 0.58 | 0.04 |
| 2880 | 1018.2 | 14.758 | 0.17 | 1.79 |
| 2920 | 1137.5 | 17.522 | 0.02 | 7.59 |
| 2960 | 1156.7 | 18.820 | 0.00 | 19.39 |
| 3000 | 1203.7 | 20.019 | 0.00 | 28.20 |
| 3040 | 1184.0 | 21.683 | 0.00 | 32.04 |
| 3080 | 1243.1 | 22.367 | 0.00 | 37.68 |

Read in the same way, the runs give:

| Run | Order lost (K) | Flows (K) |
| --- | --- | --- |
| 1 | 2880 | 2880 |
| 2 | 2880 | 2880 |
| 3 | 2880 | 2880 |

Over 3 independent heating runs the order was lost at 2880 ± 20 K. That error is the runs' scatter, and leaves out the potential's own. It is the standard error of the mean, or half the step between rows if that is larger.

### The crystal beside its own melt

A second copy of the box was melted, and cooled to 2000 K. That melt and the crystal were each followed there for 8 ps at zero pressure. The enthalpy is from the crystal at rest. Errors are from five blocks, and are doubled, since blocks so short are correlated.

|  | Enthalpy (meV/atom) | V (Å³/atom) |
| --- | --- | --- |
| Crystal | 564.1 ± 10.5 | 11.342 ± 0.022 |
| Melt | 914.6 ± 9.9 | 19.214 ± 0.349 |

So the difference in enthalpy at that temperature is 914.6 − 564.1 = 350 ± 14 meV per atom, and the volume changes by 19.214/11.342 − 1 = 69%. A melt that is thick at that temperature may not have had time to settle, which those errors leave out. So large a change suggests that the melt holds a gas, and the difference in enthalpy serves below only as a unit. This is not given as a heat of melting, since a separate melt at 2120 K took 22.4 Å³ per atom, against 20.9 in a shorter run.

That separate melt had volumes of 22.21, 24.01, 22.19, 21.04, 21.53, 23.10, 22.73, 22.06, 22.57 and 22.98 Å³ per atom in successive tenths of its run.

A surface takes away the barrier to melting, so such a melt was stacked on a slab of the crystal 27.0 Å thick, cut across the a axis where that leaves the least dipole. That gave 1008 atoms, 51.4 Å long, with two interfaces of 282 Å². Copies settled for 4 ps at each temperature and then ran for 40 ps at zero pressure. Melting takes up heat and freezing gives it out, so the enthalpy shows which side grows. The table has it in meV per atom, from the mean of each run's first three values.

| Time (ps) | 1610 K | 1810 K | 2020 K | 2220 K | 2420 K | 2620 K |
| --- | --- | --- | --- | --- | --- | --- |
| 1 | 0.0 | 1.8 | 2.5 | -3.6 | -15.7 | -38.4 |
| 3 | -4.2 | 2.5 | -2.0 | -1.3 | -3.3 | -8.6 |
| 5 | 4.1 | -4.3 | -0.4 | 4.8 | 19.0 | 47.0 |
| 7 | -11.0 | -0.6 | -10.3 | 29.6 | 47.0 | 73.9 |
| 9 | -18.8 | -6.0 | 4.0 | 33.8 | 89.1 | 65.3 |
| 11 | -22.7 | -3.8 | 3.2 | 21.5 | 110.4 | 84.1 |
| 13 | -23.2 | -21.3 | -6.5 | 32.8 | 103.8 | 94.6 |
| 15 | -25.1 | -7.9 | -11.9 | 44.3 | 125.5 | 84.6 |
| 17 | -24.8 | -5.2 | -9.4 | 38.9 | 126.5 | 91.1 |
| 19 | -26.5 | -1.8 | 10.4 | 46.0 | 122.9 | 110.0 |
| 21 | -21.2 | 3.2 | 11.0 | 60.0 | 131.2 | 121.0 |
| 23 | -25.5 | -1.1 | 23.0 | 73.0 | 126.5 | 121.1 |
| 25 | -33.8 | -6.8 | 31.9 | 83.8 | 137.8 | 106.0 |
| 27 | -35.1 | -4.9 | 20.7 | 85.5 | 148.7 | 105.7 |
| 29 | -26.0 | -4.1 | 29.1 | 93.3 | 146.6 | 107.4 |
| 31 | -26.5 | -1.7 | 19.5 | 99.7 | 162.7 | 100.0 |
| 33 | -27.8 | -10.4 | 31.4 | 120.0 | 153.7 | 112.7 |
| 35 | -32.6 | -22.0 | 25.4 | 157.5 | 150.8 | 115.5 |
| 37 | -25.3 | -2.5 | 30.2 | 147.8 | 153.5 | 113.4 |
| 39 | -33.5 | -1.9 | 40.9 | 160.1 | 142.2 | 107.9 |

The mean of the last three values, over the melt's excess enthalpy of 350 meV per atom, is the run's rise. It misses what melted sooner, so it can be small in a hot run whose slab has gone. Its error is from the scatter between successive values, taken 1.6 times since they are correlated. The table also gives the share of each element's atoms in the slab that ended within 1.5 Å of where they began, and the share of the melt's atoms within 0.7 Å of the crystal's lattice, carried on beyond its faces, at the start and at the end. A run melts if its rise is over 6% and over twice its error. If instead no element kept 30% of its places, its slab counts as gone, by melting while it settled, provided that a colder run melted. Otherwise it has only left its places, as sliding would do too. It grows if half the melt ends on the lattice, or if the enthalpy fell by 6% and the share on the lattice rose by 10 points, since a cold melt also gives out heat by relaxing.

| T (K) | Rise (%) | O kept (%) | Ru kept (%) | W kept (%) | Melt on the lattice (%) | Verdict |
| --- | --- | --- | --- | --- | --- | --- |
| 1610 | -9 ± 2 | 96 | 98 | 96 | 11 to 20 | steady |
| 1810 | -3 ± 2 | 89 | 87 | 93 | 10 to 16 | steady |
| 2020 | 9 ± 2 | 73 | 75 | 78 | 10 to 10 | melts |
| 2220 | 44 ± 3 | 2 | 1 | 3 | 6 to 7 | melts |
| 2420 | 42 ± 4 | 0 | 1 | 0 | 8 to 5 | melts |
| 2620 | 32 ± 4 | 0 | 0 | 0 | 6 to 4 | melts |

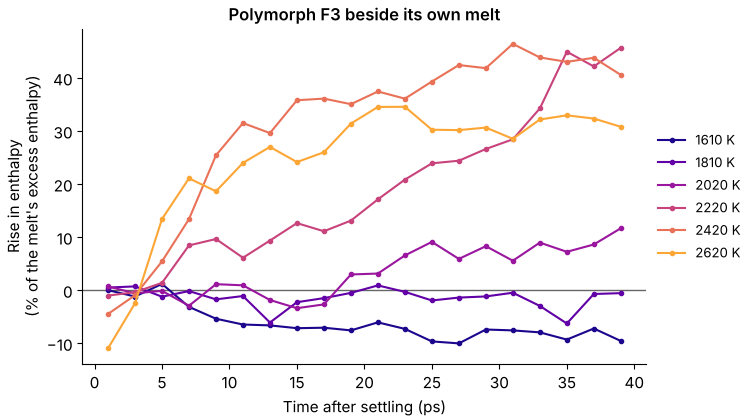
The enthalpy of a box of polymorph F3 and its melt against time, at 6 temperatures, from each run's start and as a share of the melt's excess enthalpy. A rising line is melting, and a falling one is growth or a relaxing melt. A level line is a slab that neither melts nor grows, or one that has already gone.

Beside its own melt it melted from 2020 K, and at 1810 K did not clearly melt in 40 ps. It was never seen to grow, so the melting point may be well below 2020 K, and below runs in which the slab stood. A complex crystal grows far more slowly than it melts, and a slab this thin can melt a little below the bulk. This is melting to a liquid of the same composition, and a real sample may first split into other compounds, which takes longer than any of these runs.

### Runs at fixed temperatures

Independent runs began from the crystal at rest. Each settled for 10 ps and was measured for 20 ps at zero pressure, and then ran for 20 ps in its mean cell with a weak thermostat, so that the vibrations are undisturbed. The temperatures were chosen from the runs above. The enthalpy is measured from the crystal at rest, and errors are from five blocks.

| T set (K) | T found (K) | Enthalpy (meV/atom) | V (Å³/atom) | a (Å) | b (Å) | c (Å) | α (°) | β (°) | γ (°) |
| --- | --- | --- | --- | --- | --- | --- | --- | --- | --- |
| 300 | 303 | 79.2 ± 0.6 | 10.906 ± 0.002 | 4.634 ± 0.002 | 8.899 ± 0.003 | 8.938 ± 0.002 | 119.77 ± 0.04 | 75.12 ± 0.03 | 89.73 ± 0.02 |
| 700 | 696 | 184.0 ± 1.0 | 10.986 ± 0.004 | 4.648 ± 0.001 | 8.924 ± 0.007 | 8.963 ± 0.004 | 119.80 ± 0.04 | 75.01 ± 0.04 | 89.74 ± 0.01 |
| 1075 | 1068 | 286.2 ± 2.2 | 11.075 ± 0.005 | 4.661 ± 0.004 | 8.969 ± 0.007 | 8.973 ± 0.005 | 119.87 ± 0.05 | 75.00 ± 0.10 | 89.70 ± 0.03 |
| 1450 | 1471 | 400.6 ± 2.7 | 11.181 ± 0.006 | 4.691 ± 0.003 | 8.990 ± 0.013 | 8.987 ± 0.006 | 120.00 ± 0.10 | 75.06 ± 0.03 | 89.74 ± 0.04 |
| 1850 | 1834 | 508.0 ± 2.9 | 11.303 ± 0.009 | 4.714 ± 0.004 | 9.016 ± 0.005 | 9.013 ± 0.007 | 119.89 ± 0.09 | 74.95 ± 0.06 | 89.75 ± 0.07 |

A run that is still changing shows a drift. These are successive tenths of each measured stretch, as the enthalpy in meV per atom and V in Å³ per atom.

| Tenth | 300 K | 700 K | 1075 K | 1450 K | 1850 K |
| --- | --- | --- | --- | --- | --- |
| 1 | 79.9, 10.904 | 181.8, 10.976 | 284.2, 11.063 | 403.5, 11.200 | 509.6, 11.308 |
| 2 | 76.7, 10.902 | 184.1, 10.995 | 286.9, 11.073 | 388.5, 11.140 | 497.2, 11.312 |
| 3 | 79.1, 10.906 | 185.2, 11.001 | 287.3, 11.049 | 381.9, 11.166 | 524.4, 11.253 |
| 4 | 79.1, 10.904 | 188.2, 10.993 | 293.4, 11.086 | 403.1, 11.203 | 504.1, 11.290 |
| 5 | 77.0, 10.913 | 182.1, 10.978 | 285.6, 11.097 | 405.6, 11.200 | 506.5, 11.296 |
| 6 | 80.2, 10.906 | 179.4, 10.973 | 277.1, 11.038 | 401.9, 11.147 | 524.6, 11.298 |
| 7 | 80.6, 10.904 | 185.4, 10.984 | 277.2, 11.058 | 394.9, 11.157 | 494.8, 11.295 |
| 8 | 82.7, 10.922 | 182.8, 10.978 | 286.6, 11.091 | 413.5, 11.189 | 509.0, 11.323 |
| 9 | 78.1, 10.909 | 190.2, 11.000 | 291.6, 11.097 | 407.5, 11.208 | 515.5, 11.383 |
| 10 | 78.6, 10.892 | 180.5, 10.989 | 292.4, 11.094 | 405.9, 11.198 | 494.7, 11.274 |

Straight lines were put through the runs at 300, 700, 1075, 1450 and 1850 K. They take the two coldest runs, and further ones for as long as the framework stands, no element diffuses and the relaxed frame stays within 3 meV per atom of the coldest's (below). A line's slope is Σ (T − T̄) y / Σ (T − T̄)², where T is the temperature found and Σ (T − T̄)² = 1472569 K². With y = ln V, the volume's expansion is 34.171/1472569 = 23 ± 1 × 10⁻⁶/K. The same for a, b and c gives 11 ± 1, 9 ± 1 and 5 ± 1 × 10⁻⁶/K. With y the enthalpy in meV, the heat capacity is 412257/1472569 = 0.2800 meV/K per atom, or 3.25 ± 0.04 k. The errors are from the blocks' errors, or from the points' scatter about the line where that is larger. These are means over that range with classical nuclei, and a classical harmonic crystal has exactly 3 k.

### Whether it survives

The last frame of each run was relaxed at 0 K, cell and all. A crystal that only vibrated returns to its starting energy, one that gathered defects ends above it, and an end below it is a lower structure or distortion that this box can hold. The framework counts as standing if the order's mean over the atoms is over 0.2 and some element's is over 0.3.

| T (K) | O order | Ru order | W order | Mean order | Relaxed energy (meV/atom) | Relaxed V (Å³/atom) | Atoms off their sites |
| --- | --- | --- | --- | --- | --- | --- | --- |
| 300 | 0.97 | 0.99 | 0.99 | 0.98 | 0.0 | 10.853 | 0 |
| 700 | 0.93 | 0.98 | 0.98 | 0.95 | 0.0 | 10.853 | 0 |
| 1075 | 0.89 | 0.97 | 0.97 | 0.92 | 0.0 | 10.853 | 0 |
| 1450 | 0.85 | 0.95 | 0.96 | 0.88 | 0.0 | 10.853 | 0 |
| 1850 | 0.80 | 0.93 | 0.94 | 0.84 | 0.0 | 10.853 | 0 |

The framework stood for 50 ps at 300, 700, 1075, 1450 and 1850 K. Relaxed at 0 K, the last frame from 300, 700, 1075, 1450 and 1850 K returned to the starting structure. No element's own diffusion was resolved while the framework stood.

### Thermal motion

The atoms' paths were followed over the last 40 ps of each run.

The mean squared displacement of O, in Å²:

| Time (ps) | 300 K | 700 K | 1075 K | 1450 K | 1850 K |
| --- | --- | --- | --- | --- | --- |
| 0.05 | 0.029 | 0.067 | 0.109 | 0.155 | 0.208 |
| 0.10 | 0.026 | 0.060 | 0.097 | 0.141 | 0.193 |
| 0.15 | 0.028 | 0.064 | 0.105 | 0.152 | 0.203 |
| 0.25 | 0.026 | 0.060 | 0.097 | 0.140 | 0.194 |
| 0.45 | 0.024 | 0.057 | 0.091 | 0.133 | 0.180 |
| 0.75 | 0.025 | 0.058 | 0.096 | 0.138 | 0.187 |
| 1.35 | 0.024 | 0.057 | 0.093 | 0.135 | 0.186 |
| 2.30 | 0.025 | 0.056 | 0.094 | 0.134 | 0.185 |
| 4.00 | 0.025 | 0.058 | 0.094 | 0.135 | 0.183 |
| 6.00 | 0.026 | 0.057 | 0.090 | 0.136 | 0.184 |
| 8.00 | 0.024 | 0.058 | 0.094 | 0.136 | 0.186 |
| 10.00 | 0.024 | 0.057 | 0.093 | 0.140 | 0.182 |
| 12.00 | 0.025 | 0.058 | 0.091 | 0.136 | 0.189 |
| 14.00 | 0.025 | 0.059 | 0.092 | 0.139 | 0.174 |
| 16.00 | 0.024 | 0.059 | 0.096 | 0.139 | 0.183 |

The mean squared displacement of Ru, in Å²:

| Time (ps) | 300 K | 700 K | 1075 K | 1450 K | 1850 K |
| --- | --- | --- | --- | --- | --- |
| 0.05 | 0.011 | 0.026 | 0.041 | 0.059 | 0.077 |
| 0.10 | 0.017 | 0.040 | 0.067 | 0.100 | 0.138 |
| 0.15 | 0.016 | 0.036 | 0.061 | 0.095 | 0.133 |
| 0.25 | 0.014 | 0.033 | 0.053 | 0.080 | 0.115 |
| 0.45 | 0.012 | 0.029 | 0.048 | 0.073 | 0.100 |
| 0.75 | 0.013 | 0.031 | 0.052 | 0.078 | 0.109 |
| 1.35 | 0.012 | 0.030 | 0.051 | 0.077 | 0.107 |
| 2.30 | 0.013 | 0.029 | 0.050 | 0.076 | 0.107 |
| 4.00 | 0.014 | 0.031 | 0.050 | 0.076 | 0.102 |
| 6.00 | 0.014 | 0.029 | 0.047 | 0.077 | 0.105 |
| 8.00 | 0.013 | 0.030 | 0.049 | 0.073 | 0.106 |
| 10.00 | 0.013 | 0.031 | 0.051 | 0.076 | 0.107 |
| 12.00 | 0.014 | 0.030 | 0.048 | 0.075 | 0.108 |
| 14.00 | 0.012 | 0.031 | 0.049 | 0.079 | 0.098 |
| 16.00 | 0.013 | 0.031 | 0.050 | 0.074 | 0.106 |

The mean squared displacement of W, in Å²:

| Time (ps) | 300 K | 700 K | 1075 K | 1450 K | 1850 K |
| --- | --- | --- | --- | --- | --- |
| 0.05 | 0.008 | 0.018 | 0.028 | 0.040 | 0.050 |
| 0.10 | 0.020 | 0.043 | 0.070 | 0.101 | 0.130 |
| 0.15 | 0.025 | 0.053 | 0.088 | 0.131 | 0.173 |
| 0.25 | 0.019 | 0.042 | 0.069 | 0.105 | 0.150 |
| 0.45 | 0.013 | 0.031 | 0.050 | 0.076 | 0.102 |
| 0.75 | 0.018 | 0.040 | 0.065 | 0.094 | 0.127 |
| 1.35 | 0.014 | 0.032 | 0.055 | 0.087 | 0.122 |
| 2.30 | 0.015 | 0.031 | 0.055 | 0.085 | 0.122 |
| 4.00 | 0.016 | 0.036 | 0.059 | 0.083 | 0.113 |
| 6.00 | 0.018 | 0.036 | 0.053 | 0.088 | 0.116 |
| 8.00 | 0.016 | 0.037 | 0.058 | 0.087 | 0.119 |
| 10.00 | 0.016 | 0.033 | 0.058 | 0.088 | 0.114 |
| 12.00 | 0.016 | 0.034 | 0.058 | 0.085 | 0.124 |
| 14.00 | 0.016 | 0.038 | 0.058 | 0.090 | 0.120 |
| 16.00 | 0.014 | 0.038 | 0.063 | 0.092 | 0.115 |

U is the variance of an atom's position along one direction, for the atoms that kept to one site, with their mean position over each picosecond within 1 Å of it, and B = 8π²U is the thermal factor that diffraction would measure. Their errors are from the scatter among copies of one site, and from how far the run was off its temperature, and are doubled, since the copies don't move independently. The counts and the furthest move compare an atom's mean position in the last picosecond with that in the first, so they leave out vibration and fast turning. D is a sixth of the slope of the mean squared displacement, between a tenth and four tenths of the run. It is resolved if it's over three times its error, from resampling the atoms, and ten atoms went beyond 2 Å, or if it's over twice its error and five went beyond 6 Å. The element then diffuses if two went beyond 6 Å, and otherwise D is an upper limit. Short of that, it changes place if any atom went beyond 2 Å, and strays if over a quarter of its atoms didn't keep to one site. Otherwise it vibrates, off its site if half its atoms ended over 0.5 Å from any.

| T (K) | Element | Atoms | Kept one site | Median from a site (Å) | U (Å²) | B (Å²) | Over 2 Å | Over 6 Å | Furthest (Å) | D (cm²/s) | Verdict |
| --- | --- | --- | --- | --- | --- | --- | --- | --- | --- | --- | --- |
| 300 | O | 240 | 240 | 0.01 | 0.0041 ± 0.0001 | 0.33 ± 0.01 | 0 | 0 | 0.1 | not resolved | vibrates |
| 300 | Ru | 60 | 60 | 0.01 | 0.0021 ± 0.0001 | 0.17 ± 0.01 | 0 | 0 | 0.0 | not resolved | vibrates |
| 300 | W | 36 | 36 | 0.01 | 0.0026 ± 0.0001 | 0.21 ± 0.01 | 0 | 0 | 0.0 | not resolved | vibrates |
| 700 | O | 240 | 240 | 0.02 | 0.0095 ± 0.0001 | 0.75 ± 0.01 | 0 | 0 | 0.1 | not resolved | vibrates |
| 700 | Ru | 60 | 60 | 0.01 | 0.0050 ± 0.0001 | 0.39 ± 0.01 | 0 | 0 | 0.0 | not resolved | vibrates |
| 700 | W | 36 | 36 | 0.01 | 0.0058 ± 0.0002 | 0.46 ± 0.01 | 0 | 0 | 0.0 | not resolved | vibrates |
| 1075 | O | 240 | 240 | 0.03 | 0.0155 ± 0.0002 | 1.22 ± 0.02 | 0 | 0 | 0.1 | not resolved | vibrates |
| 1075 | Ru | 60 | 60 | 0.02 | 0.0082 ± 0.0001 | 0.65 ± 0.01 | 0 | 0 | 0.0 | not resolved | vibrates |
| 1075 | W | 36 | 36 | 0.02 | 0.0095 ± 0.0002 | 0.75 ± 0.02 | 0 | 0 | 0.1 | not resolved | vibrates |
| 1450 | O | 240 | 240 | 0.03 | 0.0224 ± 0.0007 | 1.77 ± 0.05 | 0 | 0 | 0.1 | not resolved | vibrates |
| 1450 | Ru | 60 | 60 | 0.03 | 0.0125 ± 0.0004 | 0.99 ± 0.03 | 0 | 0 | 0.1 | not resolved | vibrates |
| 1450 | W | 36 | 36 | 0.02 | 0.0143 ± 0.0005 | 1.13 ± 0.04 | 0 | 0 | 0.1 | not resolved | vibrates |
| 1850 | O | 240 | 240 | 0.04 | 0.0307 ± 0.0006 | 2.42 ± 0.04 | 0 | 0 | 0.1 | not resolved | vibrates |
| 1850 | Ru | 60 | 60 | 0.04 | 0.0175 ± 0.0003 | 1.38 ± 0.03 | 0 | 0 | 0.1 | not resolved | vibrates |
| 1850 | W | 36 | 36 | 0.04 | 0.0196 ± 0.0005 | 1.55 ± 0.04 | 0 | 0 | 0.1 | not resolved | vibrates |

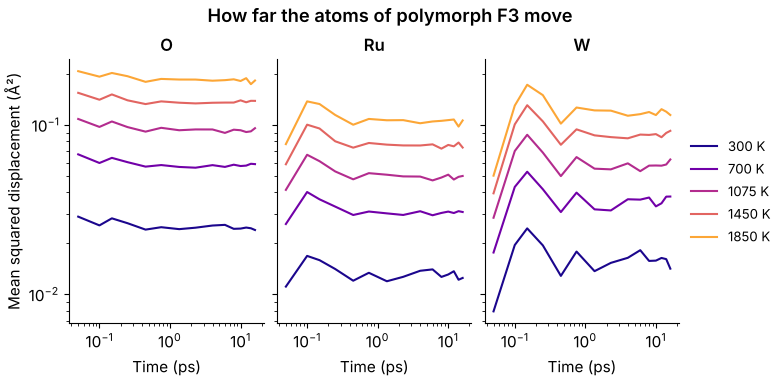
Each element's mean squared displacement against time in polymorph F3, with no defects put in. A level line is bounded motion, such as vibration or a group's turning, and one that keeps rising is hopping, diffusion or the sliding of layers or chains.

### Radial distributions

g(r) is the density of one element's atoms at a distance r from another's, over their mean density. It was gathered in the mean cell in steps of 0.05 Å, and is printed in steps of 0.1 Å from the first that isn't empty.

At 300 K:

| r (Å) | O–O | O–Ru | O–W | Ru–Ru | Ru–W | W–W |
| --- | --- | --- | --- | --- | --- | --- |
| 1.65 | 0 | 0 | 0.01 | 0 | 0 | 0 |
| 1.75 | 0 | 0.94 | 5.18 | 0 | 0 | 0 |
| 1.85 | 0 | 5.05 | 5.21 | 0 | 0 | 0 |
| 1.95 | 0 | 7.63 | 4.26 | 0 | 0 | 0 |
| 2.05 | 0 | 5.09 | 2.13 | 0 | 0 | 0 |
| 2.15 | 0 | 0.50 | 2.07 | 0 | 0 | 0 |
| 2.25 | 0 | 0.01 | 0.80 | 0 | 0 | 0 |
| 2.35 | 0 | 0 | 0.06 | 0 | 0 | 0 |
| 2.45 | 0.26 | 0 | 0 | 0 | 0 | 0 |
| 2.55 | 1.81 | 0 | 0 | 0 | 0 | 0 |
| 2.65 | 4.26 | 0 | 0 | 0 | 0 | 0 |
| 2.75 | 5.22 | 0 | 0 | 0 | 0 | 0 |
| 2.85 | 3.43 | 0 | 0 | 0 | 0 | 0 |
| 2.95 | 1.95 | 0 | 0 | 0.68 | 0 | 0 |
| 3.05 | 1.04 | 0 | 0 | 1.33 | 0.22 | 0 |
| 3.15 | 0.41 | 0.08 | 0.09 | 0.11 | 2.37 | 0 |
| 3.25 | 0.26 | 0.65 | 0.64 | 0 | 2.05 | 0 |
| 3.35 | 0.21 | 1.64 | 1.79 | 0.56 | 0.81 | 0 |
| 3.45 | 0.21 | 1.98 | 2.19 | 7.49 | 2.81 | 0.12 |
| 3.55 | 0.32 | 2.06 | 1.48 | 8.35 | 4.25 | 2.88 |
| 3.65 | 0.38 | 1.73 | 1.58 | 2.29 | 5.23 | 10.35 |
| 3.75 | 0.58 | 1.38 | 1.43 | 0.15 | 1.94 | 2.85 |
| 3.85 | 0.67 | 1.04 | 0.75 | 0 | 0.18 | 0.02 |
| 3.95 | 0.65 | 0.63 | 0.83 | 0 | 0 | 0.01 |
| 4.05 | 0.61 | 0.76 | 0.83 | 0 | 0 | 0.15 |
| 4.15 | 0.54 | 0.93 | 0.98 | 0.04 | 0 | 1.29 |
| 4.25 | 0.59 | 0.96 | 1.19 | 0.36 | 0 | 1.41 |
| 4.35 | 0.60 | 0.96 | 1.02 | 0.96 | 0 | 0.21 |
| 4.45 | 0.69 | 1.63 | 1.34 | 1.42 | 0.01 | 0.29 |
| 4.55 | 0.83 | 2.12 | 2.00 | 2.14 | 0.24 | 2.38 |
| 4.65 | 1.33 | 1.90 | 1.85 | 2.84 | 0.90 | 4.82 |
| 4.75 | 1.80 | 1.08 | 1.13 | 0.69 | 1.38 | 2.25 |
| 4.85 | 1.92 | 0.40 | 0.67 | 0.03 | 1.33 | 0.25 |
| 4.95 | 1.77 | 0.20 | 0.28 | 0.19 | 0.45 | 0 |
| 5.05 | 1.66 | 0.17 | 0.18 | 0.82 | 0.59 | 0 |
| 5.15 | 1.53 | 0.30 | 0.27 | 0.54 | 1.27 | 0 |
| 5.25 | 1.46 | 0.58 | 0.56 | 0.60 | 0.56 | 0 |
| 5.35 | 1.43 | 1.01 | 1.23 | 0.63 | 0.52 | 0 |
| 5.45 | 1.10 | 1.18 | 1.24 | 0.49 | 1.37 | 0 |
| 5.55 | 0.81 | 1.07 | 0.98 | 0.68 | 2.34 | 0 |
| 5.65 | 0.52 | 1.25 | 1.13 | 0.19 | 3.63 | 0 |
| 5.75 | 0.46 | 1.62 | 1.71 | 0 | 4.05 | 0 |
| 5.85 | 0.62 | 1.30 | 1.61 | 0 | 1.73 | 0 |
| 5.95 | 0.57 | 1.00 | 0.90 | 0 | 0.54 | 0 |

At 700 K:

| r (Å) | O–O | O–Ru | O–W | Ru–Ru | Ru–W | W–W |
| --- | --- | --- | --- | --- | --- | --- |
| 1.65 | 0 | 0.02 | 0.16 | 0 | 0 | 0 |
| 1.75 | 0 | 1.29 | 4.82 | 0 | 0 | 0 |
| 1.85 | 0 | 4.79 | 5.40 | 0 | 0 | 0 |
| 1.95 | 0 | 6.83 | 3.89 | 0 | 0 | 0 |
| 2.05 | 0 | 4.88 | 2.55 | 0 | 0 | 0 |
| 2.15 | 0 | 1.24 | 1.77 | 0 | 0 | 0 |
| 2.25 | 0 | 0.16 | 0.86 | 0 | 0 | 0 |
| 2.35 | 0.07 | 0.01 | 0.25 | 0 | 0 | 0 |
| 2.45 | 0.63 | 0 | 0.04 | 0 | 0 | 0 |
| 2.55 | 2.05 | 0 | 0.01 | 0 | 0 | 0 |
| 2.65 | 3.78 | 0 | 0 | 0 | 0 | 0 |
| 2.75 | 4.43 | 0 | 0 | 0.02 | 0 | 0 |
| 2.85 | 3.45 | 0 | 0 | 0.09 | 0.01 | 0 |
| 2.95 | 2.13 | 0 | 0.01 | 0.65 | 0.05 | 0 |
| 3.05 | 1.18 | 0.04 | 0.05 | 1.09 | 0.50 | 0 |
| 3.15 | 0.60 | 0.23 | 0.27 | 0.28 | 1.90 | 0 |
| 3.25 | 0.34 | 0.74 | 0.83 | 0.08 | 1.83 | 0 |
| 3.35 | 0.24 | 1.39 | 1.52 | 1.45 | 1.41 | 0.02 |
| 3.45 | 0.24 | 1.85 | 1.74 | 6.00 | 2.64 | 0.53 |
| 3.55 | 0.28 | 1.96 | 1.63 | 7.26 | 3.99 | 3.53 |
| 3.65 | 0.37 | 1.69 | 1.56 | 3.37 | 4.51 | 7.14 |
| 3.75 | 0.54 | 1.39 | 1.33 | 0.64 | 2.43 | 4.30 |
| 3.85 | 0.70 | 1.04 | 1.03 | 0.08 | 0.59 | 0.70 |
| 3.95 | 0.68 | 0.83 | 0.83 | 0.01 | 0.05 | 0.10 |
| 4.05 | 0.62 | 0.78 | 0.86 | 0.01 | 0 | 0.25 |
| 4.15 | 0.56 | 0.86 | 0.98 | 0.07 | 0 | 1.05 |
| 4.25 | 0.55 | 0.95 | 1.08 | 0.35 | 0 | 1.07 |
| 4.35 | 0.62 | 1.12 | 1.14 | 0.93 | 0.01 | 0.63 |
| 4.45 | 0.71 | 1.56 | 1.42 | 1.47 | 0.07 | 0.78 |
| 4.55 | 0.93 | 1.89 | 1.76 | 2.02 | 0.32 | 2.19 |
| 4.65 | 1.30 | 1.78 | 1.66 | 2.17 | 0.84 | 3.49 |
| 4.75 | 1.63 | 1.19 | 1.22 | 1.20 | 1.20 | 2.46 |
| 4.85 | 1.80 | 0.60 | 0.75 | 0.28 | 1.13 | 0.94 |
| 4.95 | 1.78 | 0.26 | 0.41 | 0.31 | 0.73 | 0.14 |
| 5.05 | 1.71 | 0.20 | 0.25 | 0.54 | 0.66 | 0.01 |
| 5.15 | 1.55 | 0.32 | 0.31 | 0.62 | 0.91 | 0 |
| 5.25 | 1.45 | 0.58 | 0.59 | 0.61 | 0.76 | 0 |
| 5.35 | 1.33 | 0.96 | 1.06 | 0.59 | 0.71 | 0 |
| 5.45 | 1.13 | 1.12 | 1.19 | 0.59 | 1.31 | 0 |
| 5.55 | 0.85 | 1.12 | 1.08 | 0.54 | 2.28 | 0 |
| 5.65 | 0.64 | 1.24 | 1.19 | 0.29 | 3.30 | 0 |
| 5.75 | 0.55 | 1.40 | 1.45 | 0.05 | 3.50 | 0 |
| 5.85 | 0.53 | 1.34 | 1.44 | 0.01 | 2.15 | 0.01 |
| 5.95 | 0.52 | 1.08 | 1.07 | 0 | 1.04 | 0.06 |

At 1075 K:

| r (Å) | O–O | O–Ru | O–W | Ru–Ru | Ru–W | W–W |
| --- | --- | --- | --- | --- | --- | --- |
| 1.65 | 0 | 0.06 | 0.44 | 0 | 0 | 0 |
| 1.75 | 0 | 1.49 | 4.64 | 0 | 0 | 0 |
| 1.85 | 0 | 4.64 | 5.29 | 0 | 0 | 0 |
| 1.95 | 0 | 6.24 | 3.63 | 0 | 0 | 0 |
| 2.05 | 0 | 4.63 | 2.66 | 0 | 0 | 0 |
| 2.15 | 0 | 1.67 | 1.77 | 0 | 0 | 0 |
| 2.25 | 0.03 | 0.40 | 0.88 | 0 | 0 | 0 |
| 2.35 | 0.20 | 0.07 | 0.37 | 0 | 0 | 0 |
| 2.45 | 0.86 | 0.01 | 0.10 | 0 | 0 | 0 |
| 2.55 | 2.13 | 0 | 0.03 | 0 | 0 | 0 |
| 2.65 | 3.45 | 0 | 0.01 | 0 | 0 | 0 |
| 2.75 | 3.88 | 0 | 0 | 0.05 | 0 | 0 |
| 2.85 | 3.31 | 0 | 0 | 0.24 | 0.01 | 0 |
| 2.95 | 2.25 | 0.02 | 0.03 | 0.64 | 0.12 | 0 |
| 3.05 | 1.35 | 0.10 | 0.14 | 0.78 | 0.66 | 0 |
| 3.15 | 0.75 | 0.33 | 0.39 | 0.38 | 1.56 | 0 |
| 3.25 | 0.45 | 0.78 | 0.86 | 0.29 | 1.79 | 0.02 |
| 3.35 | 0.29 | 1.29 | 1.30 | 1.74 | 1.69 | 0.14 |
| 3.45 | 0.24 | 1.69 | 1.51 | 5.03 | 2.61 | 0.79 |
| 3.55 | 0.27 | 1.80 | 1.59 | 6.44 | 3.77 | 3.45 |
| 3.65 | 0.36 | 1.67 | 1.53 | 3.83 | 4.02 | 5.63 |
| 3.75 | 0.55 | 1.36 | 1.38 | 1.27 | 2.56 | 4.59 |
| 3.85 | 0.66 | 1.07 | 1.11 | 0.29 | 0.95 | 1.51 |
| 3.95 | 0.69 | 0.94 | 0.91 | 0.05 | 0.22 | 0.22 |
| 4.05 | 0.63 | 0.84 | 0.89 | 0.02 | 0.03 | 0.33 |
| 4.15 | 0.58 | 0.88 | 0.95 | 0.08 | 0 | 0.74 |
| 4.25 | 0.56 | 0.98 | 1.12 | 0.36 | 0 | 1.01 |
| 4.35 | 0.62 | 1.18 | 1.16 | 0.80 | 0.02 | 0.97 |
| 4.45 | 0.75 | 1.49 | 1.41 | 1.38 | 0.12 | 1.17 |
| 4.55 | 0.96 | 1.78 | 1.59 | 1.84 | 0.36 | 1.93 |
| 4.65 | 1.27 | 1.63 | 1.60 | 2.01 | 0.84 | 2.60 |
| 4.75 | 1.55 | 1.23 | 1.25 | 1.42 | 1.08 | 2.47 |
| 4.85 | 1.73 | 0.73 | 0.85 | 0.59 | 1.05 | 1.18 |
| 4.95 | 1.76 | 0.38 | 0.49 | 0.34 | 0.72 | 0.55 |
| 5.05 | 1.69 | 0.25 | 0.30 | 0.50 | 0.71 | 0.09 |
| 5.15 | 1.56 | 0.33 | 0.35 | 0.59 | 0.75 | 0.02 |
| 5.25 | 1.41 | 0.58 | 0.62 | 0.56 | 0.81 | 0 |
| 5.35 | 1.28 | 0.89 | 0.95 | 0.58 | 0.88 | 0 |
| 5.45 | 1.13 | 1.07 | 1.12 | 0.60 | 1.39 | 0 |
| 5.55 | 0.93 | 1.12 | 1.14 | 0.49 | 2.23 | 0 |
| 5.65 | 0.74 | 1.20 | 1.19 | 0.35 | 3.02 | 0 |
| 5.75 | 0.60 | 1.32 | 1.33 | 0.12 | 3.08 | 0 |
| 5.85 | 0.55 | 1.31 | 1.32 | 0.02 | 2.29 | 0.03 |
| 5.95 | 0.51 | 1.13 | 1.14 | 0.01 | 1.42 | 0.13 |

At 1450 K:

| r (Å) | O–O | O–Ru | O–W | Ru–Ru | Ru–W | W–W |
| --- | --- | --- | --- | --- | --- | --- |
| 1.65 | 0 | 0.13 | 0.61 | 0 | 0 | 0 |
| 1.75 | 0 | 1.66 | 4.51 | 0 | 0 | 0 |
| 1.85 | 0 | 4.49 | 5.16 | 0 | 0 | 0 |
| 1.95 | 0 | 5.66 | 3.62 | 0 | 0 | 0 |
| 2.05 | 0 | 4.37 | 2.66 | 0 | 0 | 0 |
| 2.15 | 0.01 | 2.03 | 1.70 | 0 | 0 | 0 |
| 2.25 | 0.07 | 0.64 | 0.93 | 0 | 0 | 0 |
| 2.35 | 0.34 | 0.18 | 0.44 | 0 | 0 | 0 |
| 2.45 | 1.02 | 0.05 | 0.18 | 0 | 0 | 0 |
| 2.55 | 2.13 | 0.01 | 0.06 | 0.01 | 0 | 0 |
| 2.65 | 3.15 | 0 | 0.02 | 0.05 | 0 | 0 |
| 2.75 | 3.53 | 0 | 0.02 | 0.14 | 0 | 0 |
| 2.85 | 3.15 | 0.01 | 0.02 | 0.36 | 0.04 | 0 |
| 2.95 | 2.32 | 0.06 | 0.08 | 0.51 | 0.23 | 0 |
| 3.05 | 1.49 | 0.17 | 0.19 | 0.70 | 0.66 | 0 |
| 3.15 | 0.88 | 0.40 | 0.42 | 0.43 | 1.46 | 0.01 |
| 3.25 | 0.51 | 0.81 | 0.81 | 0.49 | 1.65 | 0.02 |
| 3.35 | 0.33 | 1.20 | 1.18 | 2.04 | 1.79 | 0.21 |
| 3.45 | 0.27 | 1.52 | 1.43 | 4.63 | 2.55 | 1.03 |
| 3.55 | 0.27 | 1.66 | 1.53 | 5.32 | 3.56 | 3.15 |
| 3.65 | 0.38 | 1.62 | 1.52 | 3.86 | 3.59 | 5.01 |
| 3.75 | 0.54 | 1.42 | 1.37 | 1.73 | 2.72 | 4.30 |
| 3.85 | 0.66 | 1.16 | 1.21 | 0.70 | 1.22 | 1.95 |
| 3.95 | 0.71 | 0.95 | 0.94 | 0.19 | 0.43 | 0.68 |
| 4.05 | 0.65 | 0.84 | 0.88 | 0.09 | 0.11 | 0.51 |
| 4.15 | 0.59 | 0.86 | 0.98 | 0.15 | 0.03 | 0.64 |
| 4.25 | 0.58 | 0.99 | 1.07 | 0.40 | 0.02 | 0.87 |
| 4.35 | 0.61 | 1.21 | 1.22 | 0.75 | 0.05 | 1.02 |
| 4.45 | 0.76 | 1.49 | 1.37 | 1.17 | 0.16 | 1.12 |
| 4.55 | 0.94 | 1.65 | 1.52 | 1.64 | 0.40 | 1.70 |
| 4.65 | 1.21 | 1.57 | 1.53 | 1.75 | 0.70 | 2.37 |
| 4.75 | 1.49 | 1.26 | 1.24 | 1.40 | 0.97 | 2.26 |
| 4.85 | 1.65 | 0.82 | 0.93 | 0.97 | 0.98 | 1.40 |
| 4.95 | 1.71 | 0.47 | 0.58 | 0.55 | 0.83 | 0.78 |
| 5.05 | 1.68 | 0.34 | 0.39 | 0.45 | 0.71 | 0.31 |
| 5.15 | 1.57 | 0.37 | 0.40 | 0.58 | 0.75 | 0.07 |
| 5.25 | 1.45 | 0.58 | 0.60 | 0.61 | 0.86 | 0.02 |
| 5.35 | 1.30 | 0.85 | 0.88 | 0.58 | 1.04 | 0.01 |
| 5.45 | 1.15 | 1.00 | 1.08 | 0.54 | 1.49 | 0 |
| 5.55 | 0.94 | 1.11 | 1.15 | 0.49 | 2.09 | 0 |
| 5.65 | 0.76 | 1.17 | 1.19 | 0.34 | 2.75 | 0 |
| 5.75 | 0.63 | 1.23 | 1.24 | 0.17 | 2.70 | 0.01 |
| 5.85 | 0.56 | 1.23 | 1.26 | 0.07 | 2.27 | 0.07 |
| 5.95 | 0.51 | 1.16 | 1.13 | 0.04 | 1.61 | 0.19 |

At 1850 K:

| r (Å) | O–O | O–Ru | O–W | Ru–Ru | Ru–W | W–W |
| --- | --- | --- | --- | --- | --- | --- |
| 1.55 | 0 | 0.01 | 0.01 | 0 | 0 | 0 |
| 1.65 | 0 | 0.25 | 0.91 | 0 | 0 | 0 |
| 1.75 | 0 | 1.89 | 4.26 | 0 | 0 | 0 |
| 1.85 | 0 | 4.32 | 4.98 | 0 | 0 | 0 |
| 1.95 | 0 | 5.10 | 3.59 | 0 | 0 | 0 |
| 2.05 | 0.01 | 4.11 | 2.55 | 0 | 0 | 0 |
| 2.15 | 0.03 | 2.15 | 1.72 | 0 | 0 | 0 |
| 2.25 | 0.14 | 0.91 | 1.02 | 0 | 0 | 0 |
| 2.35 | 0.49 | 0.34 | 0.53 | 0 | 0 | 0 |
| 2.45 | 1.19 | 0.13 | 0.24 | 0.02 | 0 | 0 |
| 2.55 | 2.13 | 0.04 | 0.10 | 0.03 | 0 | 0 |
| 2.65 | 2.88 | 0.02 | 0.04 | 0.08 | 0 | 0 |
| 2.75 | 3.15 | 0.01 | 0.03 | 0.20 | 0.01 | 0 |
| 2.85 | 2.92 | 0.04 | 0.04 | 0.33 | 0.06 | 0 |
| 2.95 | 2.28 | 0.09 | 0.12 | 0.58 | 0.25 | 0 |
| 3.05 | 1.60 | 0.23 | 0.23 | 0.56 | 0.69 | 0.01 |
| 3.15 | 1.04 | 0.48 | 0.47 | 0.48 | 1.29 | 0 |
| 3.25 | 0.64 | 0.77 | 0.80 | 0.80 | 1.55 | 0.07 |
| 3.35 | 0.42 | 1.14 | 1.10 | 2.27 | 1.86 | 0.36 |
| 3.45 | 0.31 | 1.42 | 1.29 | 4.10 | 2.51 | 1.29 |
| 3.55 | 0.32 | 1.56 | 1.45 | 4.42 | 3.21 | 2.95 |
| 3.65 | 0.39 | 1.51 | 1.48 | 3.84 | 3.40 | 4.27 |
| 3.75 | 0.52 | 1.38 | 1.41 | 2.09 | 2.68 | 3.92 |
| 3.85 | 0.65 | 1.17 | 1.18 | 0.99 | 1.56 | 2.40 |
| 3.95 | 0.68 | 1.04 | 1.05 | 0.37 | 0.68 | 0.95 |
| 4.05 | 0.66 | 0.90 | 0.95 | 0.18 | 0.23 | 0.71 |
| 4.15 | 0.61 | 0.93 | 0.97 | 0.21 | 0.08 | 0.60 |
| 4.25 | 0.59 | 1.02 | 1.06 | 0.40 | 0.05 | 0.88 |
| 4.35 | 0.65 | 1.23 | 1.19 | 0.75 | 0.06 | 1.02 |
| 4.45 | 0.79 | 1.37 | 1.37 | 1.16 | 0.24 | 1.14 |
| 4.55 | 0.97 | 1.54 | 1.45 | 1.52 | 0.41 | 1.73 |
| 4.65 | 1.19 | 1.51 | 1.43 | 1.53 | 0.63 | 2.01 |
| 4.75 | 1.38 | 1.23 | 1.24 | 1.34 | 0.82 | 1.98 |
| 4.85 | 1.58 | 0.89 | 0.95 | 1.03 | 0.90 | 1.60 |
| 4.95 | 1.63 | 0.60 | 0.67 | 0.68 | 0.85 | 0.89 |
| 5.05 | 1.64 | 0.45 | 0.49 | 0.56 | 0.79 | 0.50 |
| 5.15 | 1.57 | 0.44 | 0.51 | 0.60 | 0.74 | 0.21 |
| 5.25 | 1.44 | 0.59 | 0.60 | 0.60 | 0.90 | 0.07 |
| 5.35 | 1.32 | 0.81 | 0.84 | 0.58 | 1.08 | 0.02 |
| 5.45 | 1.13 | 0.97 | 1.03 | 0.55 | 1.53 | 0 |
| 5.55 | 0.99 | 1.06 | 1.11 | 0.50 | 1.99 | 0 |
| 5.65 | 0.82 | 1.14 | 1.18 | 0.36 | 2.41 | 0.01 |
| 5.75 | 0.68 | 1.20 | 1.20 | 0.20 | 2.51 | 0.02 |
| 5.85 | 0.60 | 1.20 | 1.18 | 0.11 | 2.27 | 0.07 |
| 5.95 | 0.54 | 1.13 | 1.10 | 0.08 | 1.76 | 0.21 |

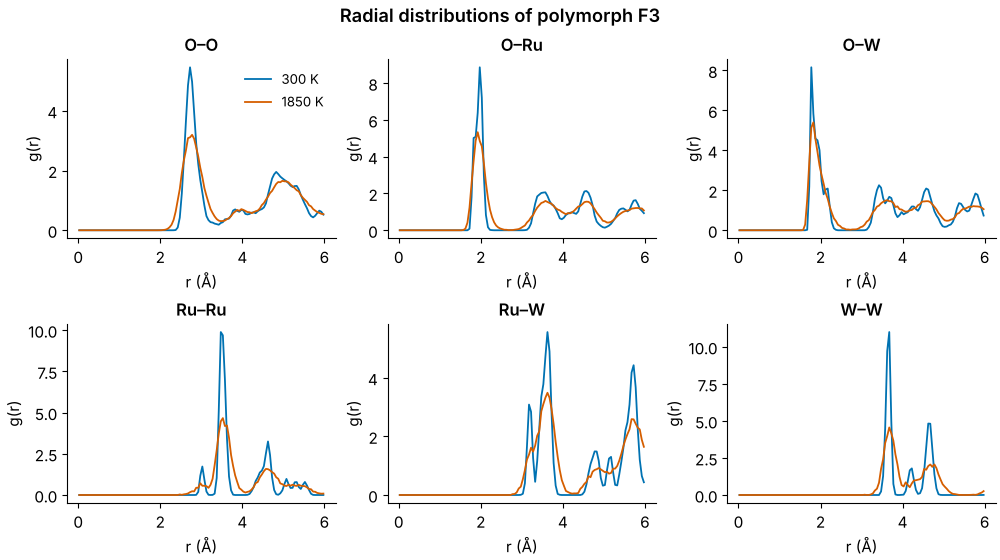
The radial distribution of each pair of elements in polymorph F3, at 300 and 1850 K.

The number of neighbours is the integral of 4πr²ρ g(r) out to the minimum after the first peak, on the finer steps. A peak under 0.8 doesn't count, and a pair is left out unless g(r), smoothed, then falls to under 1 and under 0.6 of the peak within the range gathered.

| T (K) | Pair | Peak (Å) | Height | Minimum (Å) | Of the second round the first | Of the first round the second |
| --- | --- | --- | --- | --- | --- | --- |
| 300 | O–O | 2.73 | 5.5 | 3.40 | 12.05 | 12.05 |
| 700 | O–O | 2.73 | 4.5 | 3.45 | 12.16 | 12.16 |
| 1075 | O–O | 2.73 | 3.9 | 3.50 | 12.26 | 12.26 |
| 1450 | O–O | 2.73 | 3.6 | 3.50 | 12.19 | 12.19 |
| 1850 | O–O | 2.78 | 3.2 | 3.50 | 12.13 | 12.13 |
| 300 | O–Ru | 1.98 | 8.9 | 2.45 | 1.50 | 6.00 |
| 700 | O–Ru | 1.98 | 7.2 | 2.70 | 1.50 | 6.00 |
| 1075 | O–Ru | 1.98 | 6.3 | 2.70 | 1.50 | 6.00 |
| 1450 | O–Ru | 1.93 | 5.7 | 2.70 | 1.50 | 6.00 |
| 1850 | O–Ru | 1.93 | 5.3 | 2.75 | 1.50 | 6.00 |
| 300 | O–W | 1.78 | 8.2 | 2.55 | 0.90 | 6.00 |
| 700 | O–W | 1.78 | 6.5 | 2.75 | 0.90 | 6.00 |
| 1075 | O–W | 1.78 | 6.0 | 2.80 | 0.90 | 6.00 |
| 1450 | O–W | 1.83 | 5.7 | 2.75 | 0.90 | 6.00 |
| 1850 | O–W | 1.83 | 5.4 | 2.75 | 0.90 | 6.00 |
| 300 | Ru–Ru | 3.03 | 1.7 | 3.25 | 0.40 | 0.40 |
| 700 | Ru–Ru | 3.03 | 1.2 | 3.25 | 0.40 | 0.40 |
| 1075 | Ru–Ru | 3.53 | 6.7 | 4.05 | 5.20 | 5.20 |
| 1450 | Ru–Ru | 3.53 | 5.6 | 4.10 | 5.22 | 5.22 |
| 1850 | Ru–Ru | 3.53 | 4.7 | 4.10 | 5.21 | 5.21 |
| 300 | Ru–W | 3.62 | 5.6 | 4.10 | 3.00 | 5.00 |
| 700 | Ru–W | 3.62 | 4.8 | 4.20 | 3.00 | 5.00 |
| 1075 | Ru–W | 3.62 | 4.3 | 4.25 | 3.00 | 5.00 |
| 1450 | Ru–W | 3.58 | 3.8 | 4.25 | 3.00 | 5.00 |
| 1850 | Ru–W | 3.62 | 3.5 | 4.30 | 3.01 | 5.01 |
| 300 | W–W | 3.68 | 11.0 | 3.95 | 2.67 | 2.67 |
| 700 | W–W | 3.68 | 7.3 | 4.00 | 2.68 | 2.68 |
| 1075 | W–W | 3.68 | 6.3 | 4.00 | 2.68 | 2.68 |
| 1450 | W–W | 3.68 | 5.3 | 4.10 | 2.77 | 2.77 |
| 1850 | W–W | 3.68 | 4.6 | 4.15 | 2.83 | 2.83 |

### Vibrational spectra

Each element's spectrum is the power of the Fourier transform of its velocities, in overlapping windows of 4 ps, with the frequencies corrected for the time step. For comparison the 1008 harmonic modes of the same box were found at 0 K by finite displacements, up to 28.4 THz, and none is imaginary beyond 0.3i THz. The difference between the two is from expansion and anharmonic motion.

The spectrum of O in 1/THz, smoothed by a Gaussian of σ = 0.30 THz, up to 32.2 THz and without the empty rows:

| THz | Harmonic | 300 K | 700 K | 1075 K | 1450 K | 1850 K |
| --- | --- | --- | --- | --- | --- | --- |
| 0.25 | 0.001 | 0.000 | 0.000 | 0.000 | 0.000 | 0.000 |
| 1.25 | 0.000 | 0.000 | 0.001 | 0.000 | 0.001 | 0.001 |
| 1.75 | 0.002 | 0.003 | 0.003 | 0.003 | 0.004 | 0.005 |
| 2.25 | 0.005 | 0.007 | 0.006 | 0.006 | 0.007 | 0.007 |
| 2.75 | 0.007 | 0.008 | 0.008 | 0.009 | 0.010 | 0.010 |
| 3.25 | 0.010 | 0.010 | 0.011 | 0.011 | 0.013 | 0.013 |
| 3.75 | 0.012 | 0.012 | 0.013 | 0.013 | 0.013 | 0.015 |
| 4.25 | 0.013 | 0.014 | 0.014 | 0.015 | 0.015 | 0.017 |
| 4.75 | 0.014 | 0.015 | 0.016 | 0.019 | 0.020 | 0.023 |
| 5.25 | 0.023 | 0.023 | 0.025 | 0.027 | 0.027 | 0.029 |
| 5.75 | 0.029 | 0.028 | 0.029 | 0.029 | 0.029 | 0.031 |
| 6.25 | 0.026 | 0.027 | 0.028 | 0.029 | 0.030 | 0.036 |
| 6.75 | 0.028 | 0.028 | 0.033 | 0.033 | 0.037 | 0.043 |
| 7.25 | 0.034 | 0.035 | 0.041 | 0.042 | 0.048 | 0.052 |
| 7.75 | 0.045 | 0.048 | 0.049 | 0.051 | 0.056 | 0.063 |
| 8.25 | 0.051 | 0.051 | 0.050 | 0.056 | 0.065 | 0.070 |
| 8.75 | 0.046 | 0.052 | 0.058 | 0.063 | 0.072 | 0.074 |
| 9.25 | 0.061 | 0.066 | 0.065 | 0.072 | 0.075 | 0.075 |
| 9.75 | 0.063 | 0.069 | 0.070 | 0.078 | 0.077 | 0.077 |
| 10.25 | 0.071 | 0.079 | 0.079 | 0.076 | 0.076 | 0.076 |
| 10.75 | 0.080 | 0.084 | 0.075 | 0.072 | 0.072 | 0.074 |
| 11.25 | 0.071 | 0.069 | 0.069 | 0.072 | 0.071 | 0.073 |
| 11.75 | 0.063 | 0.070 | 0.073 | 0.072 | 0.071 | 0.072 |
| 12.25 | 0.075 | 0.076 | 0.075 | 0.071 | 0.074 | 0.071 |
| 12.75 | 0.079 | 0.078 | 0.075 | 0.074 | 0.071 | 0.068 |
| 13.25 | 0.080 | 0.076 | 0.070 | 0.068 | 0.063 | 0.061 |
| 13.75 | 0.068 | 0.059 | 0.055 | 0.052 | 0.053 | 0.057 |
| 14.25 | 0.036 | 0.041 | 0.043 | 0.044 | 0.051 | 0.057 |
| 14.75 | 0.039 | 0.038 | 0.041 | 0.046 | 0.058 | 0.057 |
| 15.25 | 0.040 | 0.035 | 0.047 | 0.056 | 0.059 | 0.053 |
| 15.75 | 0.033 | 0.044 | 0.057 | 0.057 | 0.052 | 0.048 |
| 16.25 | 0.042 | 0.054 | 0.053 | 0.051 | 0.047 | 0.045 |
| 16.75 | 0.054 | 0.051 | 0.046 | 0.049 | 0.045 | 0.044 |
| 17.25 | 0.046 | 0.048 | 0.051 | 0.046 | 0.044 | 0.042 |
| 17.75 | 0.055 | 0.054 | 0.044 | 0.044 | 0.043 | 0.040 |
| 18.25 | 0.052 | 0.043 | 0.043 | 0.042 | 0.042 | 0.037 |
| 18.75 | 0.037 | 0.046 | 0.045 | 0.040 | 0.041 | 0.034 |
| 19.25 | 0.049 | 0.053 | 0.042 | 0.039 | 0.037 | 0.031 |
| 19.75 | 0.061 | 0.041 | 0.038 | 0.037 | 0.031 | 0.028 |
| 20.25 | 0.033 | 0.029 | 0.037 | 0.035 | 0.028 | 0.025 |
| 20.75 | 0.023 | 0.032 | 0.034 | 0.031 | 0.026 | 0.023 |
| 21.25 | 0.030 | 0.033 | 0.033 | 0.027 | 0.024 | 0.021 |
| 21.75 | 0.041 | 0.033 | 0.031 | 0.024 | 0.023 | 0.020 |
| 22.25 | 0.032 | 0.035 | 0.026 | 0.024 | 0.021 | 0.019 |
| 22.75 | 0.034 | 0.029 | 0.027 | 0.021 | 0.019 | 0.017 |
| 23.25 | 0.037 | 0.031 | 0.025 | 0.018 | 0.016 | 0.015 |
| 23.75 | 0.053 | 0.026 | 0.016 | 0.014 | 0.013 | 0.014 |
| 24.25 | 0.017 | 0.011 | 0.010 | 0.011 | 0.012 | 0.013 |
| 24.75 | 0.001 | 0.005 | 0.008 | 0.010 | 0.012 | 0.013 |
| 25.25 | 0.000 | 0.004 | 0.008 | 0.012 | 0.013 | 0.014 |
| 25.75 | 0.001 | 0.007 | 0.013 | 0.016 | 0.015 | 0.014 |
| 26.25 | 0.012 | 0.016 | 0.018 | 0.017 | 0.014 | 0.013 |
| 26.75 | 0.024 | 0.020 | 0.018 | 0.015 | 0.012 | 0.011 |
| 27.25 | 0.024 | 0.015 | 0.014 | 0.014 | 0.011 | 0.010 |
| 27.75 | 0.008 | 0.013 | 0.013 | 0.011 | 0.009 | 0.008 |
| 28.25 | 0.021 | 0.014 | 0.009 | 0.007 | 0.006 | 0.006 |
| 28.75 | 0.008 | 0.005 | 0.004 | 0.004 | 0.005 | 0.005 |
| 29.25 | 0.000 | 0.002 | 0.002 | 0.003 | 0.003 | 0.004 |
| 29.75 | 0.000 | 0.001 | 0.002 | 0.002 | 0.003 | 0.003 |
| 30.25 | 0.000 | 0.001 | 0.001 | 0.002 | 0.002 | 0.002 |
| 30.75 | 0.000 | 0.001 | 0.001 | 0.002 | 0.002 | 0.002 |
| 31.25 | 0.000 | 0.001 | 0.001 | 0.001 | 0.002 | 0.002 |
| 31.75 | 0.000 | 0.000 | 0.001 | 0.001 | 0.002 | 0.002 |
| 32.25 | 0.000 | 0.000 | 0.001 | 0.001 | 0.001 | 0.001 |

The spectrum of Ru in 1/THz, smoothed by a Gaussian of σ = 0.30 THz, up to 32.2 THz and without the empty rows:

| THz | Harmonic | 300 K | 700 K | 1075 K | 1450 K | 1850 K |
| --- | --- | --- | --- | --- | --- | --- |
| 0.25 | 0.006 | 0.000 | 0.000 | 0.000 | 0.000 | 0.000 |
| 0.75 | 0.000 | 0.000 | 0.000 | 0.000 | 0.001 | 0.001 |
| 1.25 | 0.001 | 0.002 | 0.003 | 0.003 | 0.005 | 0.008 |
| 1.75 | 0.012 | 0.019 | 0.017 | 0.018 | 0.022 | 0.029 |
| 2.25 | 0.029 | 0.042 | 0.036 | 0.040 | 0.043 | 0.049 |
| 2.75 | 0.047 | 0.055 | 0.059 | 0.064 | 0.074 | 0.075 |
| 3.25 | 0.070 | 0.071 | 0.073 | 0.083 | 0.099 | 0.103 |
| 3.75 | 0.081 | 0.086 | 0.086 | 0.096 | 0.103 | 0.117 |
| 4.25 | 0.087 | 0.098 | 0.094 | 0.104 | 0.109 | 0.134 |
| 4.75 | 0.085 | 0.090 | 0.107 | 0.125 | 0.141 | 0.159 |
| 5.25 | 0.127 | 0.125 | 0.147 | 0.158 | 0.160 | 0.163 |
| 5.75 | 0.154 | 0.150 | 0.152 | 0.154 | 0.157 | 0.155 |
| 6.25 | 0.125 | 0.133 | 0.131 | 0.136 | 0.137 | 0.145 |
| 6.75 | 0.119 | 0.113 | 0.125 | 0.124 | 0.126 | 0.127 |
| 7.25 | 0.112 | 0.110 | 0.130 | 0.117 | 0.111 | 0.101 |
| 7.75 | 0.123 | 0.116 | 0.114 | 0.094 | 0.092 | 0.086 |
| 8.25 | 0.085 | 0.086 | 0.084 | 0.080 | 0.084 | 0.072 |
| 8.75 | 0.070 | 0.073 | 0.079 | 0.074 | 0.070 | 0.060 |
| 9.25 | 0.081 | 0.080 | 0.069 | 0.066 | 0.057 | 0.052 |
| 9.75 | 0.074 | 0.067 | 0.057 | 0.057 | 0.049 | 0.044 |
| 10.25 | 0.057 | 0.058 | 0.054 | 0.050 | 0.044 | 0.037 |
| 10.75 | 0.058 | 0.057 | 0.048 | 0.044 | 0.037 | 0.034 |
| 11.25 | 0.047 | 0.042 | 0.039 | 0.040 | 0.035 | 0.030 |
| 11.75 | 0.036 | 0.042 | 0.040 | 0.037 | 0.032 | 0.026 |
| 12.25 | 0.048 | 0.046 | 0.039 | 0.033 | 0.029 | 0.023 |
| 12.75 | 0.044 | 0.040 | 0.034 | 0.030 | 0.025 | 0.020 |
| 13.25 | 0.038 | 0.033 | 0.026 | 0.024 | 0.019 | 0.016 |
| 13.75 | 0.031 | 0.023 | 0.019 | 0.017 | 0.014 | 0.014 |
| 14.25 | 0.014 | 0.013 | 0.013 | 0.012 | 0.012 | 0.013 |
| 14.75 | 0.010 | 0.010 | 0.010 | 0.011 | 0.012 | 0.012 |
| 15.25 | 0.009 | 0.008 | 0.010 | 0.013 | 0.012 | 0.011 |
| 15.75 | 0.006 | 0.010 | 0.013 | 0.012 | 0.010 | 0.009 |
| 16.25 | 0.010 | 0.013 | 0.011 | 0.010 | 0.009 | 0.008 |
| 16.75 | 0.014 | 0.011 | 0.009 | 0.009 | 0.008 | 0.007 |
| 17.25 | 0.009 | 0.009 | 0.010 | 0.008 | 0.007 | 0.007 |
| 17.75 | 0.010 | 0.010 | 0.008 | 0.007 | 0.006 | 0.006 |
| 18.25 | 0.011 | 0.008 | 0.007 | 0.006 | 0.006 | 0.005 |
| 18.75 | 0.007 | 0.007 | 0.006 | 0.005 | 0.006 | 0.005 |
| 19.25 | 0.008 | 0.006 | 0.005 | 0.005 | 0.005 | 0.004 |
| 19.75 | 0.006 | 0.004 | 0.004 | 0.005 | 0.004 | 0.004 |
| 20.25 | 0.002 | 0.003 | 0.005 | 0.005 | 0.003 | 0.003 |
| 20.75 | 0.002 | 0.004 | 0.005 | 0.004 | 0.003 | 0.002 |
| 21.25 | 0.005 | 0.005 | 0.006 | 0.003 | 0.002 | 0.002 |
| 21.75 | 0.004 | 0.007 | 0.004 | 0.002 | 0.002 | 0.002 |
| 22.25 | 0.007 | 0.007 | 0.002 | 0.002 | 0.002 | 0.002 |
| 22.75 | 0.009 | 0.003 | 0.001 | 0.001 | 0.001 | 0.001 |
| 23.25 | 0.003 | 0.001 | 0.001 | 0.001 | 0.001 | 0.001 |
| 23.75 | 0.001 | 0.001 | 0.001 | 0.001 | 0.001 | 0.001 |
| 24.25 | 0.000 | 0.000 | 0.001 | 0.001 | 0.001 | 0.001 |
| 24.75 | 0.000 | 0.000 | 0.000 | 0.001 | 0.001 | 0.001 |
| 25.25 | 0.000 | 0.000 | 0.000 | 0.001 | 0.001 | 0.001 |
| 25.75 | 0.000 | 0.000 | 0.000 | 0.001 | 0.001 | 0.001 |
| 26.25 | 0.000 | 0.000 | 0.001 | 0.001 | 0.001 | 0.001 |
| 26.75 | 0.000 | 0.000 | 0.001 | 0.001 | 0.001 | 0.001 |
| 27.25 | 0.000 | 0.000 | 0.000 | 0.001 | 0.001 | 0.001 |
| 27.75 | 0.000 | 0.000 | 0.000 | 0.000 | 0.000 | 0.001 |
| 28.25 | 0.000 | 0.000 | 0.000 | 0.000 | 0.000 | 0.001 |

The spectrum of W in 1/THz, smoothed by a Gaussian of σ = 0.30 THz, up to 32.2 THz and without the empty rows:

| THz | Harmonic | 300 K | 700 K | 1075 K | 1450 K | 1850 K |
| --- | --- | --- | --- | --- | --- | --- |
| 0.25 | 0.011 | 0.000 | 0.000 | 0.000 | 0.000 | 0.000 |
| 0.75 | 0.001 | 0.000 | 0.001 | 0.001 | 0.002 | 0.003 |
| 1.25 | 0.004 | 0.008 | 0.010 | 0.009 | 0.018 | 0.027 |
| 1.75 | 0.052 | 0.076 | 0.068 | 0.072 | 0.090 | 0.113 |
| 2.25 | 0.150 | 0.190 | 0.144 | 0.156 | 0.171 | 0.187 |
| 2.75 | 0.179 | 0.194 | 0.189 | 0.212 | 0.242 | 0.241 |
| 3.25 | 0.237 | 0.217 | 0.238 | 0.252 | 0.263 | 0.248 |
| 3.75 | 0.220 | 0.218 | 0.226 | 0.213 | 0.211 | 0.210 |
| 4.25 | 0.170 | 0.187 | 0.186 | 0.176 | 0.162 | 0.169 |
| 4.75 | 0.138 | 0.139 | 0.152 | 0.159 | 0.149 | 0.148 |
| 5.25 | 0.161 | 0.142 | 0.152 | 0.159 | 0.130 | 0.124 |
| 5.75 | 0.134 | 0.118 | 0.122 | 0.116 | 0.097 | 0.087 |
| 6.25 | 0.081 | 0.081 | 0.079 | 0.069 | 0.059 | 0.054 |
| 6.75 | 0.051 | 0.046 | 0.047 | 0.039 | 0.038 | 0.038 |
| 7.25 | 0.029 | 0.027 | 0.034 | 0.030 | 0.032 | 0.031 |
| 7.75 | 0.028 | 0.027 | 0.030 | 0.027 | 0.028 | 0.028 |
| 8.25 | 0.024 | 0.022 | 0.023 | 0.024 | 0.028 | 0.026 |
| 8.75 | 0.018 | 0.020 | 0.023 | 0.024 | 0.027 | 0.025 |
| 9.25 | 0.025 | 0.025 | 0.025 | 0.026 | 0.026 | 0.024 |
| 9.75 | 0.024 | 0.027 | 0.028 | 0.028 | 0.025 | 0.020 |
| 10.25 | 0.032 | 0.033 | 0.028 | 0.022 | 0.020 | 0.017 |
| 10.75 | 0.033 | 0.027 | 0.020 | 0.016 | 0.016 | 0.015 |
| 11.25 | 0.020 | 0.017 | 0.015 | 0.014 | 0.013 | 0.012 |
| 11.75 | 0.013 | 0.014 | 0.014 | 0.013 | 0.012 | 0.012 |
| 12.25 | 0.015 | 0.016 | 0.015 | 0.012 | 0.011 | 0.011 |
| 12.75 | 0.020 | 0.017 | 0.014 | 0.011 | 0.010 | 0.009 |
| 13.25 | 0.018 | 0.013 | 0.010 | 0.009 | 0.008 | 0.007 |
| 13.75 | 0.011 | 0.008 | 0.007 | 0.006 | 0.006 | 0.006 |
| 14.25 | 0.004 | 0.004 | 0.004 | 0.005 | 0.005 | 0.005 |
| 14.75 | 0.002 | 0.003 | 0.003 | 0.004 | 0.004 | 0.004 |
| 15.25 | 0.001 | 0.002 | 0.002 | 0.003 | 0.004 | 0.004 |
| 15.75 | 0.001 | 0.001 | 0.002 | 0.003 | 0.003 | 0.004 |
| 16.25 | 0.000 | 0.001 | 0.002 | 0.003 | 0.003 | 0.004 |
| 16.75 | 0.001 | 0.002 | 0.002 | 0.003 | 0.003 | 0.004 |
| 17.25 | 0.002 | 0.003 | 0.003 | 0.003 | 0.003 | 0.004 |
| 17.75 | 0.003 | 0.003 | 0.003 | 0.003 | 0.003 | 0.004 |
| 18.25 | 0.003 | 0.002 | 0.003 | 0.003 | 0.003 | 0.004 |
| 18.75 | 0.002 | 0.002 | 0.003 | 0.003 | 0.004 | 0.004 |
| 19.25 | 0.002 | 0.003 | 0.003 | 0.003 | 0.004 | 0.004 |
| 19.75 | 0.003 | 0.002 | 0.003 | 0.003 | 0.004 | 0.005 |
| 20.25 | 0.002 | 0.002 | 0.003 | 0.004 | 0.005 | 0.005 |
| 20.75 | 0.002 | 0.002 | 0.003 | 0.005 | 0.005 | 0.005 |
| 21.25 | 0.001 | 0.003 | 0.004 | 0.005 | 0.006 | 0.005 |
| 21.75 | 0.005 | 0.004 | 0.005 | 0.006 | 0.006 | 0.005 |
| 22.25 | 0.004 | 0.004 | 0.007 | 0.007 | 0.006 | 0.005 |
| 22.75 | 0.001 | 0.007 | 0.010 | 0.007 | 0.006 | 0.004 |
| 23.25 | 0.010 | 0.012 | 0.010 | 0.006 | 0.004 | 0.004 |
| 23.75 | 0.023 | 0.011 | 0.006 | 0.004 | 0.003 | 0.003 |
| 24.25 | 0.008 | 0.004 | 0.003 | 0.003 | 0.003 | 0.003 |
| 24.75 | 0.000 | 0.001 | 0.002 | 0.002 | 0.002 | 0.003 |
| 25.25 | 0.000 | 0.001 | 0.002 | 0.002 | 0.002 | 0.002 |
| 25.75 | 0.000 | 0.001 | 0.002 | 0.003 | 0.002 | 0.002 |
| 26.25 | 0.002 | 0.003 | 0.003 | 0.002 | 0.002 | 0.002 |
| 26.75 | 0.004 | 0.003 | 0.002 | 0.002 | 0.001 | 0.002 |
| 27.25 | 0.003 | 0.002 | 0.001 | 0.001 | 0.001 | 0.001 |
| 27.75 | 0.001 | 0.001 | 0.001 | 0.001 | 0.001 | 0.001 |
| 28.25 | 0.001 | 0.001 | 0.001 | 0.001 | 0.001 | 0.001 |
| 28.75 | 0.000 | 0.000 | 0.000 | 0.000 | 0.001 | 0.001 |
| 29.25 | 0.000 | 0.000 | 0.000 | 0.000 | 0.000 | 0.001 |

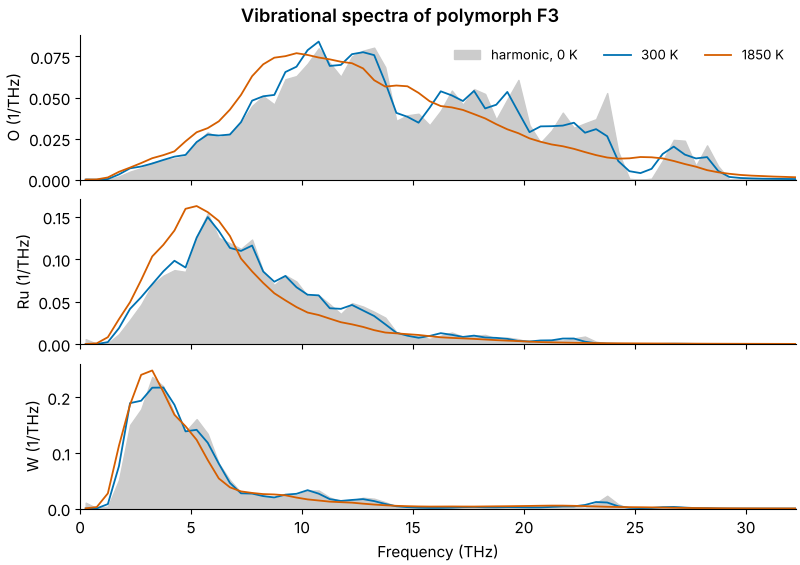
Each element's vibrational spectrum in polymorph F3, from its velocities at 300 and 1850 K, over the harmonic spectrum of the same box at 0 K (grey). Each curve has an area of 1.

Each element's mean frequency is the first moment of its spectrum before smoothing, from 0.2 THz to a quarter above the highest harmonic mode. Broad tails count in it, so it can rise while the peaks fall. The table has it in THz, with the error from the scatter between parts of the run, and its change from the harmonic one.

| Element | Harmonic | 300 K | 700 K | 1075 K | 1450 K | 1850 K |
| --- | --- | --- | --- | --- | --- | --- |
| O | 14.63 | 14.36 ± 0.03 (−1.8%) | 14.21 ± 0.03 (−2.8%) | 13.99 ± 0.05 (−4.4%) | 13.70 ± 0.04 (−6.3%) | 13.39 ± 0.03 (−8.4%) |
| Ru | 8.06 | 7.90 ± 0.06 (−2.0%) | 7.70 ± 0.07 (−4.5%) | 7.49 ± 0.04 (−7.0%) | 7.22 ± 0.05 (−10.5%) | 6.94 ± 0.05 (−13.9%) |
| W | 5.76 | 5.60 ± 0.04 (−2.7%) | 5.66 ± 0.07 (−1.6%) | 5.55 ± 0.04 (−3.5%) | 5.42 ± 0.09 (−5.9%) | 5.29 ± 0.06 (−8.1%) |

## Ion migration in Ru5W3O20, polymorph F3

Barriers to a vacancy's hops by the climbing-image nudged elastic band, in a learned interatomic potential that is given the cell's charge. It asks whether any ion moves easily enough to conduct. Only single vacancies are followed. Interstitials, the cost of making a vacancy, its trapping by dopants, grain boundaries and electronic conduction are left out, and the nuclei are classical. No run with vacancies was made. No barrier was checked in DFT.

Polymorph F3 has several orderings. Only F3-1 was run, and it stands for orderings that have 99% of the weight at 300 K. No run is long enough for the orderings to come to equilibrium, so each keeps the one that it began with unless atoms are seen to move.

### The cell

The hops below are between the numbered atoms of the cell as the potential relaxed it.

Relaxed again in the learned potential, the cell has 28 atoms, with a = 4.624, b = 8.882 and c = 8.929 Å, α = 119.8°, β = 75.1° and γ = 89.8°. Its volume is 10.853 Å³ per atom, 1.0% less than in r²SCAN+rVV10. This is the smallest cell with its shortest edges, and all directions below refer to it.

(This table is printed above, under “Molecular dynamics of Ru5W3O20, polymorph F3”.)

### Hops of an O vacancy

Taking out one O ion leaves a cell of charge +2, by the nominal charges, and that was given to the potential. The box was 3×2×2 cells, with 336 sites and a width of 13.2 Å. All energies are differences at one charge. In C2 the cell's 20 O sites are of 10 kinds, with 356 distinct hops of up to 6.5 Å. The shortest, and any others needed to join the sites, were calculated, 48 in all. A longer hop, or a way through another element's sites, can be easier, so the barriers below are upper bounds in that respect.

For each hop both ends were relaxed, and a band of seven images between them was relaxed with its highest image climbing to the saddle, until no nudged force was over 0.03 eV/Å. Each band follows, with the moving ion's fractional coordinates. Energies are measured from the lowest point of all the bands, which is the vacancy's lowest form and can lie between two sites. A band can settle on a ridge or fail to converge, so those that failed, and those within 0.25 eV of the highest crossing, were tried twice more from other starts. The lowest is kept.

Hop 1 takes the ion from the site of atom 3 in cell [0 0 0] to that of atom 2. At the highest image its neighbours are Ru at 1.84, W at 1.88, O at 2.29, O at 2.34, O at 2.48, O at 2.55 Å.

| Path (Å) | x | y | z | Energy (eV) |
| --- | --- | --- | --- | --- |
| 0.00 | 0.585 | 0.383 | 0.492 | 1.249 |
| 0.39 | 0.629 | 0.394 | 0.488 | 1.454 |
| 0.77 | 0.687 | 0.414 | 0.485 | 2.065 |
| 1.14 | 0.743 | 0.439 | 0.485 | 2.612 |
| 1.50 | 0.796 | 0.468 | 0.486 | 2.804 |
| 1.91 | 0.848 | 0.503 | 0.487 | 2.594 |
| 2.31 | 0.893 | 0.537 | 0.488 | 2.031 |
| 2.68 | 0.927 | 0.568 | 0.490 | 1.386 |
| 3.05 | 0.940 | 0.589 | 0.492 | 1.193 |

Hop 2 takes the ion from the site of atom 4 in cell [1 0 0] to that of atom 1. At the highest image its neighbours are Ru at 1.74, Ru at 1.83, O at 2.35, O at 2.35, O at 2.49, O at 2.49 Å.

| Path (Å) | x | y | z | Energy (eV) |
| --- | --- | --- | --- | --- |
| 0.00 | 1.330 | 0.237 | 0.697 | 1.149 |
| 0.46 | 1.317 | 0.250 | 0.696 | 1.414 |
| 0.91 | 1.272 | 0.276 | 0.695 | 2.762 |
| 1.36 | 1.213 | 0.310 | 0.695 | 3.792 |
| 1.82 | 1.153 | 0.347 | 0.695 | 4.516 |
| 2.27 | 1.095 | 0.384 | 0.695 | 3.803 |
| 2.74 | 1.034 | 0.418 | 0.695 | 2.735 |
| 3.19 | 0.987 | 0.447 | 0.696 | 1.401 |
| 3.66 | 0.974 | 0.460 | 0.697 | 1.149 |

Hop 3 takes the ion from the site of atom 11 in cell [0 0 0] to that of atom 1. At the highest image its neighbours are Ru at 1.81, Ru at 2.16, O at 2.51, O at 2.52, O at 2.54, Ru at 2.63 Å. The tries that converged had saddles at 1.791, 1.791 and 1.792 eV.

| Path (Å) | x | y | z | Energy (eV) |
| --- | --- | --- | --- | --- |
| 0.00 | 0.758 | 0.311 | 0.867 | 1.149 |
| 0.33 | 0.756 | 0.322 | 0.859 | 1.256 |
| 0.64 | 0.757 | 0.339 | 0.844 | 1.501 |
| 0.96 | 0.772 | 0.356 | 0.822 | 1.699 |
| 1.30 | 0.800 | 0.369 | 0.795 | 1.791 |
| 1.70 | 0.839 | 0.386 | 0.764 | 1.579 |
| 2.11 | 0.879 | 0.408 | 0.738 | 0.987 |
| 2.53 | 0.927 | 0.432 | 0.718 | 0.435 |
| 2.94 | 0.965 | 0.452 | 0.707 | 0.253 |

Hop 4 takes the ion from the site of atom 11 in cell [−1 0 0] to that of atom 4. At the highest image its neighbours are Ru at 1.79, Ru at 2.12, O at 2.43, O at 2.52, O at 2.57, O at 2.60 Å. The tries that converged had saddles at 1.889, 1.889 and 1.889 eV.

| Path (Å) | x | y | z | Energy (eV) |
| --- | --- | --- | --- | --- |
| 0.00 | -0.212 | 0.296 | 0.866 | 1.150 |
| 0.35 | -0.177 | 0.283 | 0.858 | 1.297 |
| 0.69 | -0.122 | 0.270 | 0.845 | 1.643 |
| 1.01 | -0.058 | 0.257 | 0.825 | 1.818 |
| 1.33 | 0.004 | 0.248 | 0.797 | 1.889 |
| 1.76 | 0.086 | 0.240 | 0.761 | 1.715 |
| 2.20 | 0.175 | 0.234 | 0.735 | 1.151 |
| 2.63 | 0.259 | 0.234 | 0.717 | 0.474 |
| 3.04 | 0.318 | 0.243 | 0.705 | 0.253 |

Hop 5 takes the ion from the site of atom 13 in cell [0 0 0] to that of atom 7. At the highest image its neighbours are W at 1.82, Ru at 2.41, O at 2.42, O at 2.42, O at 2.57, W at 2.60 Å. The tries that converged had saddles at 1.597, 1.597 and 1.597 eV.

| Path (Å) | x | y | z | Energy (eV) |
| --- | --- | --- | --- | --- |
| 0.00 | 0.557 | 0.039 | 0.266 | 0.660 |
| 0.44 | 0.593 | 0.061 | 0.254 | 0.835 |
| 0.90 | 0.625 | 0.091 | 0.236 | 1.323 |
| 1.37 | 0.657 | 0.121 | 0.214 | 1.597 |
| 1.65 | 0.678 | 0.138 | 0.200 | 1.478 |
| 1.93 | 0.698 | 0.153 | 0.184 | 1.221 |
| 2.21 | 0.715 | 0.164 | 0.164 | 0.999 |
| 2.47 | 0.727 | 0.172 | 0.146 | 0.879 |
| 2.72 | 0.735 | 0.179 | 0.131 | 0.845 |

Hop 6 takes the ion from the site of atom 9 in cell [0 0 0] to that of atom 2. At the highest image its neighbours are W at 1.81, Ru at 2.21, O at 2.42, O at 2.42, Ru at 2.52, O at 2.55 Å. The tries that converged had saddles at 1.646, 1.646 and 1.646 eV.

| Path (Å) | x | y | z | Energy (eV) |
| --- | --- | --- | --- | --- |
| 0.00 | 0.573 | 0.553 | 0.331 | 1.249 |
| 0.37 | 0.607 | 0.568 | 0.354 | 1.322 |
| 0.75 | 0.649 | 0.583 | 0.382 | 1.515 |
| 1.14 | 0.691 | 0.594 | 0.411 | 1.646 |
| 1.48 | 0.735 | 0.602 | 0.435 | 1.518 |
| 1.84 | 0.787 | 0.606 | 0.454 | 1.119 |
| 2.18 | 0.840 | 0.608 | 0.470 | 0.540 |
| 2.52 | 0.888 | 0.605 | 0.481 | 0.113 |
| 2.85 | 0.921 | 0.597 | 0.487 | 0.001 |

Hop 7 takes the ion from the site of atom 13 in cell [0 1 0] to that of atom 6. At the highest image its neighbours are W at 1.90, Ru at 2.24, O at 2.39, O at 2.43, W at 2.44, O at 2.57 Å. The tries that converged had saddles at 1.603, 1.602 and 1.602 eV.

| Path (Å) | x | y | z | Energy (eV) |
| --- | --- | --- | --- | --- |
| 0.00 | 0.522 | 1.023 | 0.275 | 0.661 |
| 0.33 | 0.492 | 1.014 | 0.266 | 0.747 |
| 0.68 | 0.446 | 1.003 | 0.255 | 1.066 |
| 1.03 | 0.391 | 0.994 | 0.243 | 1.453 |
| 1.37 | 0.338 | 0.983 | 0.231 | 1.602 |
| 1.76 | 0.284 | 0.968 | 0.209 | 1.450 |
| 2.14 | 0.241 | 0.952 | 0.182 | 1.179 |
| 2.54 | 0.199 | 0.940 | 0.154 | 0.938 |
| 2.94 | 0.158 | 0.933 | 0.130 | 0.847 |

Hop 8 takes the ion from the site of atom 13 in cell [0 0 0] to that of atom 10. At the highest image its neighbours are Ru at 1.79, W at 1.92, O at 2.35, O at 2.35, O at 2.48, O at 2.49 Å.

| Path (Å) | x | y | z | Energy (eV) |
| --- | --- | --- | --- | --- |
| 0.00 | 0.539 | 0.030 | 0.291 | 0.846 |
| 0.42 | 0.515 | 0.046 | 0.286 | 1.091 |
| 0.85 | 0.467 | 0.076 | 0.289 | 1.756 |
| 1.28 | 0.412 | 0.110 | 0.290 | 2.311 |
| 1.70 | 0.355 | 0.145 | 0.291 | 2.541 |
| 2.13 | 0.297 | 0.180 | 0.290 | 2.314 |
| 2.55 | 0.246 | 0.211 | 0.289 | 1.779 |
| 2.97 | 0.201 | 0.238 | 0.286 | 1.129 |
| 3.39 | 0.170 | 0.260 | 0.290 | 0.847 |

Hop 9 takes the ion from the site of atom 9 in cell [0 0 0] to that of atom 3. At the highest image its neighbours are W at 1.82, Ru at 2.26, O at 2.40, O at 2.44, O at 2.60, O at 2.61 Å. The tries that converged had saddles at 1.742, 1.741 and 1.741 eV.

| Path (Å) | x | y | z | Energy (eV) |
| --- | --- | --- | --- | --- |
| 0.00 | 0.545 | 0.536 | 0.323 | 1.193 |
| 0.40 | 0.525 | 0.523 | 0.348 | 1.327 |
| 0.78 | 0.514 | 0.507 | 0.375 | 1.590 |
| 1.15 | 0.510 | 0.490 | 0.402 | 1.741 |
| 1.49 | 0.512 | 0.473 | 0.424 | 1.562 |
| 1.82 | 0.517 | 0.453 | 0.444 | 1.081 |
| 2.15 | 0.528 | 0.432 | 0.459 | 0.515 |
| 2.49 | 0.551 | 0.410 | 0.471 | 0.120 |
| 2.83 | 0.576 | 0.391 | 0.477 | 0.000 |

Hop 10 takes the ion from the site of atom 10 in cell [1 0 0] to that of atom 2. At the highest image its neighbours are W at 1.82, Ru at 2.30, O at 2.43, O at 2.47, Ru at 2.54, O at 2.61 Å. The tries that converged had saddles at 1.928, 1.928 and 1.928 eV.

| Path (Å) | x | y | z | Energy (eV) |
| --- | --- | --- | --- | --- |
| 0.00 | 1.161 | 0.279 | 0.303 | 1.249 |
| 0.28 | 1.149 | 0.303 | 0.320 | 1.302 |
| 0.56 | 1.133 | 0.333 | 0.342 | 1.453 |
| 0.85 | 1.114 | 0.366 | 0.365 | 1.647 |
| 1.14 | 1.093 | 0.400 | 0.388 | 1.837 |
| 1.43 | 1.068 | 0.434 | 0.410 | 1.928 |
| 1.89 | 1.032 | 0.487 | 0.440 | 1.663 |
| 2.35 | 0.994 | 0.537 | 0.465 | 1.076 |
| 2.81 | 0.951 | 0.577 | 0.480 | 0.848 |

Hop 11 takes the ion from the site of atom 20 in cell [1 0 0] to that of atom 16. At the highest image its neighbours are Ru at 1.77, O at 2.33, Ru at 2.34, O at 2.35, W at 2.40, O at 2.54 Å. The tries that converged had saddles at 1.370, 1.370 and 1.371 eV.

| Path (Å) | x | y | z | Energy (eV) |
| --- | --- | --- | --- | --- |
| 0.00 | 1.135 | 0.779 | 0.327 | 0.249 |
| 0.40 | 1.113 | 0.802 | 0.360 | 0.378 |
| 0.79 | 1.084 | 0.831 | 0.402 | 0.791 |
| 1.19 | 1.065 | 0.853 | 0.447 | 1.240 |
| 1.59 | 1.041 | 0.877 | 0.495 | 1.370 |
| 2.01 | 1.019 | 0.903 | 0.545 | 1.225 |
| 2.43 | 0.994 | 0.925 | 0.596 | 0.803 |
| 2.85 | 0.978 | 0.940 | 0.644 | 0.183 |
| 3.25 | 0.970 | 0.949 | 0.675 | 0.001 |

Hop 12 takes the ion from the site of atom 2 in cell [0 0 0] to that of atom 1. At the highest image its neighbours are Ru at 1.85, Ru at 2.22, O at 2.45, O at 2.50, O at 2.55, Ru at 2.63 Å.

| Path (Å) | x | y | z | Energy (eV) |
| --- | --- | --- | --- | --- |
| 0.00 | 0.945 | 0.593 | 0.500 | 1.150 |
| 0.39 | 0.963 | 0.578 | 0.509 | 1.304 |
| 0.78 | 0.984 | 0.558 | 0.526 | 1.852 |
| 1.17 | 0.997 | 0.539 | 0.550 | 2.493 |
| 1.57 | 1.005 | 0.526 | 0.582 | 2.789 |
| 1.98 | 1.003 | 0.513 | 0.617 | 2.557 |
| 2.39 | 0.997 | 0.497 | 0.651 | 2.074 |
| 2.80 | 0.987 | 0.479 | 0.682 | 1.437 |
| 3.21 | 0.973 | 0.462 | 0.697 | 1.249 |

Hop 13 takes the ion from the site of atom 14 in cell [0 0 0] to that of atom 2. At the highest image its neighbours are Ru at 1.79, Ru at 2.38, O at 2.49, O at 2.53, O at 2.56, O at 2.58 Å.

| Path (Å) | x | y | z | Energy (eV) |
| --- | --- | --- | --- | --- |
| 0.00 | 0.378 | 0.726 | 0.676 | 1.249 |
| 0.39 | 0.438 | 0.731 | 0.659 | 1.387 |
| 0.77 | 0.515 | 0.731 | 0.640 | 1.685 |
| 1.14 | 0.593 | 0.720 | 0.616 | 1.991 |
| 1.52 | 0.672 | 0.702 | 0.593 | 2.218 |
| 1.91 | 0.750 | 0.679 | 0.566 | 1.855 |
| 2.31 | 0.822 | 0.651 | 0.538 | 1.010 |
| 2.69 | 0.883 | 0.622 | 0.515 | 0.406 |
| 3.07 | 0.927 | 0.602 | 0.504 | 0.249 |

Hop 14 takes the ion from the site of atom 19 in cell [0 1 0] to that of atom 12. At the highest image its neighbours are W at 1.74, O at 2.43, O at 2.44, O at 2.60, O at 2.60, Ru at 2.71 Å. The tries that converged had saddles at 1.158, 1.159 and 1.159 eV.

| Path (Å) | x | y | z | Energy (eV) |
| --- | --- | --- | --- | --- |
| 0.00 | 0.418 | 1.064 | 0.909 | 0.587 |
| 0.32 | 0.451 | 1.037 | 0.900 | 0.667 |
| 0.65 | 0.487 | 1.006 | 0.892 | 0.868 |
| 0.97 | 0.522 | 0.975 | 0.888 | 1.073 |
| 1.30 | 0.556 | 0.944 | 0.887 | 1.158 |
| 1.62 | 0.588 | 0.916 | 0.888 | 1.087 |
| 1.94 | 0.619 | 0.888 | 0.892 | 0.885 |
| 2.28 | 0.648 | 0.863 | 0.900 | 0.674 |
| 2.61 | 0.674 | 0.845 | 0.908 | 0.590 |

Hop 15 takes the ion from the site of atom 12 in cell [0 0 −1] to that of atom 6. At the highest image its neighbours are W at 1.75, O at 2.39, O at 2.52, O at 2.67, Ru at 2.68, O at 2.71 Å. The tries that converged had saddles at 1.627, 1.627 and 1.627 eV.

| Path (Å) | x | y | z | Energy (eV) |
| --- | --- | --- | --- | --- |
| 0.00 | 0.686 | 0.830 | -0.089 | 0.661 |
| 0.34 | 0.634 | 0.831 | -0.072 | 0.731 |
| 0.69 | 0.572 | 0.835 | -0.050 | 0.927 |
| 1.03 | 0.505 | 0.841 | -0.028 | 1.217 |
| 1.38 | 0.436 | 0.852 | -0.002 | 1.510 |
| 1.73 | 0.368 | 0.864 | 0.025 | 1.627 |
| 2.16 | 0.288 | 0.880 | 0.058 | 1.407 |
| 2.59 | 0.212 | 0.899 | 0.092 | 0.828 |
| 3.04 | 0.149 | 0.922 | 0.114 | 0.588 |

Hop 16 takes the ion from the site of atom 10 in cell [1 0 0] to that of atom 7. At the highest image its neighbours are W at 1.77, O at 2.47, O at 2.56, W at 2.57, O at 2.59, O at 2.62 Å. The tries that converged had saddles at 2.040, 2.040 and 2.040 eV.

| Path (Å) | x | y | z | Energy (eV) |
| --- | --- | --- | --- | --- |
| 0.00 | 1.158 | 0.253 | 0.283 | 0.661 |
| 0.45 | 1.115 | 0.236 | 0.265 | 0.827 |
| 0.91 | 1.062 | 0.219 | 0.233 | 1.320 |
| 1.38 | 1.004 | 0.207 | 0.201 | 1.796 |
| 1.85 | 0.935 | 0.201 | 0.176 | 2.040 |
| 2.20 | 0.883 | 0.196 | 0.161 | 1.861 |
| 2.56 | 0.832 | 0.190 | 0.146 | 1.362 |
| 2.92 | 0.788 | 0.188 | 0.132 | 0.940 |
| 3.29 | 0.761 | 0.190 | 0.121 | 0.845 |

Hop 17 takes the ion from the site of atom 14 in cell [0 0 0] to that of atom 3. At the highest image its neighbours are Ru at 1.79, Ru at 2.34, O at 2.44, O at 2.45, O at 2.52, O at 2.58 Å.

| Path (Å) | x | y | z | Energy (eV) |
| --- | --- | --- | --- | --- |
| 0.00 | 0.357 | 0.711 | 0.670 | 1.192 |
| 0.35 | 0.352 | 0.684 | 0.654 | 1.326 |
| 0.71 | 0.352 | 0.642 | 0.633 | 1.790 |
| 1.07 | 0.369 | 0.597 | 0.608 | 2.185 |
| 1.43 | 0.394 | 0.553 | 0.586 | 2.411 |
| 1.84 | 0.428 | 0.503 | 0.559 | 1.962 |
| 2.26 | 0.477 | 0.457 | 0.531 | 1.134 |
| 2.68 | 0.533 | 0.415 | 0.511 | 0.454 |
| 3.11 | 0.572 | 0.386 | 0.500 | 0.250 |

Hop 18 takes the ion from the site of atom 14 in cell [0 0 0] to that of atom 12. At the highest image its neighbours are Ru at 1.73, O at 2.37, O at 2.55, W at 2.64, O at 2.68, O at 2.72 Å. The tries that converged had saddles at 1.848, 1.848 and 1.847 eV.

| Path (Å) | x | y | z | Energy (eV) |
| --- | --- | --- | --- | --- |
| 0.00 | 0.362 | 0.723 | 0.681 | 0.587 |
| 0.35 | 0.390 | 0.741 | 0.695 | 0.707 |
| 0.70 | 0.435 | 0.761 | 0.719 | 1.231 |
| 1.06 | 0.480 | 0.774 | 0.746 | 1.711 |
| 1.40 | 0.520 | 0.787 | 0.774 | 1.847 |
| 1.86 | 0.560 | 0.808 | 0.813 | 1.620 |
| 2.30 | 0.602 | 0.824 | 0.850 | 0.987 |
| 2.74 | 0.656 | 0.826 | 0.880 | 0.423 |
| 3.19 | 0.702 | 0.822 | 0.899 | 0.249 |

Hop 19 takes the ion from the site of atom 9 in cell [−1 0 0] to that of atom 5. At the highest image its neighbours are W at 1.74, O at 2.45, O at 2.58, O at 2.63, Ru at 2.73, O at 2.76 Å. The tries that converged had saddles at 1.316, 1.316 and 1.316 eV.

| Path (Å) | x | y | z | Energy (eV) |
| --- | --- | --- | --- | --- |
| 0.00 | -0.435 | 0.543 | 0.309 | 0.962 |
| 0.30 | -0.389 | 0.541 | 0.291 | 1.033 |
| 0.62 | -0.332 | 0.531 | 0.266 | 1.218 |
| 0.95 | -0.269 | 0.518 | 0.238 | 1.316 |
| 1.34 | -0.195 | 0.502 | 0.208 | 1.167 |
| 1.73 | -0.117 | 0.486 | 0.178 | 0.792 |
| 2.13 | -0.037 | 0.468 | 0.153 | 0.394 |
| 2.51 | 0.033 | 0.448 | 0.131 | 0.097 |
| 2.87 | 0.085 | 0.434 | 0.116 | 0.002 |

Hop 20 takes the ion from the site of atom 9 in cell [1 0 0] to that of atom 2. At the highest image its neighbours are Ru at 1.75, O at 2.50, O at 2.52, O at 2.59, O at 2.61, O at 2.64 Å.

| Path (Å) | x | y | z | Energy (eV) |
| --- | --- | --- | --- | --- |
| 0.00 | 1.533 | 0.550 | 0.328 | 1.249 |
| 0.42 | 1.482 | 0.543 | 0.341 | 1.451 |
| 0.85 | 1.404 | 0.547 | 0.355 | 1.987 |
| 1.28 | 1.314 | 0.553 | 0.371 | 2.285 |
| 1.69 | 1.231 | 0.554 | 0.390 | 2.056 |
| 2.10 | 1.149 | 0.557 | 0.415 | 1.527 |
| 2.50 | 1.071 | 0.567 | 0.446 | 0.844 |
| 2.90 | 0.997 | 0.581 | 0.477 | 0.186 |
| 3.30 | 0.944 | 0.597 | 0.493 | 0.002 |

Hop 21 takes the ion from the site of atom 7 in cell [−1 0 0] to that of atom 5. At the highest image its neighbours are W at 1.72, O at 2.40, O at 2.51, O at 2.53, O at 2.57, Ru at 2.83 Å. The tries that converged had saddles at 1.723, 1.723 and 1.723 eV.

| Path (Å) | x | y | z | Energy (eV) |
| --- | --- | --- | --- | --- |
| 0.00 | -0.241 | 0.196 | 0.126 | 0.962 |
| 0.33 | -0.221 | 0.206 | 0.112 | 1.066 |
| 0.65 | -0.183 | 0.224 | 0.102 | 1.381 |
| 0.98 | -0.142 | 0.246 | 0.094 | 1.632 |
| 1.32 | -0.099 | 0.271 | 0.089 | 1.723 |
| 1.75 | -0.047 | 0.306 | 0.084 | 1.568 |
| 2.19 | 0.006 | 0.343 | 0.085 | 1.169 |
| 2.63 | 0.060 | 0.383 | 0.096 | 0.805 |
| 3.08 | 0.102 | 0.417 | 0.109 | 0.661 |

Hop 22 takes the ion from the site of atom 4 in cell [0 0 0] to that of atom 3. At the highest image its neighbours are Ru at 1.84, Ru at 2.17, O at 2.41, Ru at 2.50, O at 2.51, O at 2.51 Å.

| Path (Å) | x | y | z | Energy (eV) |
| --- | --- | --- | --- | --- |
| 0.00 | 0.334 | 0.240 | 0.695 | 1.193 |
| 0.43 | 0.369 | 0.263 | 0.689 | 1.376 |
| 0.85 | 0.410 | 0.289 | 0.676 | 1.869 |
| 1.25 | 0.447 | 0.312 | 0.654 | 2.463 |
| 1.65 | 0.488 | 0.327 | 0.624 | 2.732 |
| 2.10 | 0.533 | 0.341 | 0.587 | 2.417 |
| 2.54 | 0.561 | 0.357 | 0.551 | 1.860 |
| 2.97 | 0.578 | 0.369 | 0.517 | 1.353 |
| 3.39 | 0.582 | 0.378 | 0.497 | 1.149 |

Hop 23 takes the ion from the site of atom 18 in cell [−1 0 1] to that of atom 8. At the highest image its neighbours are Ru at 1.73, O at 2.44, O at 2.60, O at 2.64, O at 2.67, Ru at 2.75 Å. The tries that converged had saddles at 2.043, 2.043 and 2.043 eV.

| Path (Å) | x | y | z | Energy (eV) |
| --- | --- | --- | --- | --- |
| 0.00 | -0.214 | 0.675 | 1.099 | 0.253 |
| 0.42 | -0.152 | 0.677 | 1.081 | 0.408 |
| 0.84 | -0.072 | 0.677 | 1.057 | 0.856 |
| 1.24 | 0.010 | 0.668 | 1.031 | 1.426 |
| 1.64 | 0.077 | 0.649 | 1.002 | 1.880 |
| 2.04 | 0.150 | 0.630 | 0.971 | 2.043 |
| 2.43 | 0.222 | 0.616 | 0.938 | 1.850 |
| 2.83 | 0.290 | 0.597 | 0.904 | 1.265 |
| 3.24 | 0.349 | 0.572 | 0.879 | 0.963 |

Hop 24 takes the ion from the site of atom 16 in cell [−1 0 0] to that of atom 14. At the highest image its neighbours are Ru at 1.69, O at 2.50, O at 2.51, O at 2.59, O at 2.60, O at 3.17 Å. The tries that converged had saddles at 1.362, 1.362 and 1.362 eV.

| Path (Å) | x | y | z | Energy (eV) |
| --- | --- | --- | --- | --- |
| 0.00 | -0.030 | 0.954 | 0.680 | 0.250 |
| 0.36 | -0.001 | 0.939 | 0.692 | 0.521 |
| 0.73 | 0.045 | 0.914 | 0.697 | 1.083 |
| 1.11 | 0.092 | 0.887 | 0.704 | 1.300 |
| 1.50 | 0.143 | 0.855 | 0.707 | 1.362 |
| 1.87 | 0.193 | 0.824 | 0.705 | 1.321 |
| 2.25 | 0.247 | 0.791 | 0.699 | 1.143 |
| 2.64 | 0.301 | 0.759 | 0.694 | 0.609 |
| 3.04 | 0.350 | 0.725 | 0.679 | 0.249 |

Hop 25 takes the ion from the site of atom 14 in cell [1 0 0] to that of atom 2. At the highest image its neighbours are Ru at 1.74, O at 2.43, O at 2.51, Ru at 2.53, Ru at 2.63, O at 2.65 Å.

| Path (Å) | x | y | z | Energy (eV) |
| --- | --- | --- | --- | --- |
| 0.00 | 1.339 | 0.718 | 0.681 | 1.249 |
| 0.40 | 1.294 | 0.696 | 0.668 | 1.400 |
| 0.81 | 1.236 | 0.673 | 0.644 | 1.936 |
| 1.24 | 1.174 | 0.658 | 0.620 | 2.242 |
| 1.64 | 1.113 | 0.644 | 0.597 | 2.048 |
| 2.04 | 1.056 | 0.627 | 0.570 | 1.615 |
| 2.45 | 1.010 | 0.611 | 0.537 | 1.019 |
| 2.85 | 0.973 | 0.596 | 0.506 | 0.413 |
| 3.22 | 0.943 | 0.595 | 0.493 | 0.249 |

Hop 26 takes the ion from the site of atom 16 in cell [0 −1 0] to that of atom 11. At the highest image its neighbours are Ru at 1.71, O at 2.42, O at 2.55, O at 2.57, O at 2.63, Ru at 2.77 Å. The tries that converged had saddles at 1.530, 1.530 and 1.530 eV.

| Path (Å) | x | y | z | Energy (eV) |
| --- | --- | --- | --- | --- |
| 0.00 | 0.959 | -0.045 | 0.678 | 0.253 |
| 0.39 | 0.969 | -0.006 | 0.708 | 0.502 |
| 0.76 | 0.954 | 0.040 | 0.740 | 1.114 |
| 1.14 | 0.931 | 0.087 | 0.770 | 1.434 |
| 1.53 | 0.905 | 0.135 | 0.798 | 1.530 |
| 1.92 | 0.883 | 0.183 | 0.823 | 1.390 |
| 2.32 | 0.858 | 0.231 | 0.845 | 0.886 |
| 2.73 | 0.807 | 0.275 | 0.864 | 0.438 |
| 3.12 | 0.761 | 0.309 | 0.877 | 0.249 |

Hop 27 takes the ion from the site of atom 15 in cell [0 0 0] to that of atom 13. At the highest image its neighbours are W at 1.84, Ru at 2.15, O at 2.37, O at 2.44, O at 2.49, Ru at 2.51 Å.

| Path (Å) | x | y | z | Energy (eV) |
| --- | --- | --- | --- | --- |
| 0.00 | 0.918 | 0.105 | 0.480 | 0.846 |
| 0.42 | 0.871 | 0.107 | 0.467 | 1.051 |
| 0.83 | 0.807 | 0.103 | 0.450 | 1.693 |
| 1.24 | 0.744 | 0.095 | 0.429 | 2.235 |
| 1.65 | 0.690 | 0.084 | 0.401 | 2.436 |
| 2.04 | 0.646 | 0.071 | 0.370 | 2.250 |
| 2.43 | 0.603 | 0.056 | 0.339 | 1.793 |
| 2.81 | 0.567 | 0.042 | 0.310 | 1.339 |
| 3.19 | 0.541 | 0.032 | 0.292 | 1.193 |

Hop 28 takes the ion from the site of atom 19 in cell [0 0 0] to that of atom 11. At the highest image its neighbours are Ru at 1.70, O at 2.38, O at 2.46, O at 2.51, O at 2.69, W at 2.88 Å.

| Path (Å) | x | y | z | Energy (eV) |
| --- | --- | --- | --- | --- |
| 0.00 | 0.389 | 0.077 | 0.902 | 0.253 |
| 0.46 | 0.424 | 0.112 | 0.921 | 0.468 |
| 0.92 | 0.472 | 0.151 | 0.933 | 1.194 |
| 1.37 | 0.505 | 0.186 | 0.925 | 1.978 |
| 1.81 | 0.543 | 0.227 | 0.921 | 2.223 |
| 2.22 | 0.597 | 0.260 | 0.916 | 2.087 |
| 2.62 | 0.659 | 0.285 | 0.907 | 1.647 |
| 3.01 | 0.723 | 0.302 | 0.892 | 0.836 |
| 3.38 | 0.762 | 0.309 | 0.875 | 0.587 |

Hop 29 takes the ion from the site of atom 13 in cell [0 0 0] to that of atom 3. At the highest image its neighbours are Ru at 1.75, O at 2.40, O at 2.45, O at 2.52, O at 2.62, W at 2.66 Å.

| Path (Å) | x | y | z | Energy (eV) |
| --- | --- | --- | --- | --- |
| 0.00 | 0.539 | 0.038 | 0.293 | 1.192 |
| 0.40 | 0.566 | 0.066 | 0.303 | 1.353 |
| 0.80 | 0.586 | 0.106 | 0.327 | 1.975 |
| 1.21 | 0.594 | 0.152 | 0.356 | 2.694 |
| 1.63 | 0.598 | 0.202 | 0.385 | 2.933 |
| 2.03 | 0.608 | 0.250 | 0.408 | 2.711 |
| 2.44 | 0.609 | 0.299 | 0.437 | 1.985 |
| 2.85 | 0.597 | 0.347 | 0.472 | 1.099 |
| 3.27 | 0.574 | 0.379 | 0.494 | 0.846 |

Hop 30 takes the ion from the site of atom 20 in cell [0 0 0] to that of atom 9. At the highest image its neighbours are Ru at 1.70, O at 2.44, O at 2.44, O at 2.49, O at 2.49, W at 3.15 Å. The tries that converged had saddles at 0.908, 0.908 and 0.908 eV.

| Path (Å) | x | y | z | Energy (eV) |
| --- | --- | --- | --- | --- |
| 0.00 | 0.138 | 0.779 | 0.329 | 0.002 |
| 0.39 | 0.179 | 0.752 | 0.318 | 0.220 |
| 0.79 | 0.236 | 0.718 | 0.309 | 0.625 |
| 1.20 | 0.294 | 0.683 | 0.302 | 0.847 |
| 1.61 | 0.351 | 0.649 | 0.300 | 0.908 |
| 1.99 | 0.402 | 0.619 | 0.302 | 0.847 |
| 2.38 | 0.453 | 0.592 | 0.309 | 0.639 |
| 2.79 | 0.501 | 0.567 | 0.318 | 0.233 |
| 3.20 | 0.533 | 0.550 | 0.329 | 0.001 |

Hop 31 takes the ion from the site of atom 19 in cell [0 0 −1] to that of atom 5. At the highest image its neighbours are W at 1.94, W at 2.20, O at 2.31, O at 2.46, O at 2.71, O at 2.78 Å.

| Path (Å) | x | y | z | Energy (eV) |
| --- | --- | --- | --- | --- |
| 0.00 | 0.385 | 0.088 | -0.092 | 0.962 |
| 0.45 | 0.359 | 0.124 | -0.064 | 1.162 |
| 0.91 | 0.319 | 0.163 | -0.025 | 1.788 |
| 1.39 | 0.271 | 0.203 | 0.019 | 2.427 |
| 1.88 | 0.228 | 0.254 | 0.054 | 2.716 |
| 2.32 | 0.198 | 0.296 | 0.060 | 2.305 |
| 2.76 | 0.172 | 0.338 | 0.064 | 1.403 |
| 3.20 | 0.147 | 0.381 | 0.079 | 0.767 |
| 3.64 | 0.125 | 0.416 | 0.095 | 0.588 |

Hop 32 takes the ion from the site of atom 20 in cell [1 0 0] to that of atom 2. At the highest image its neighbours are Ru at 1.76, O at 2.51, O at 2.52, O at 2.54, W at 2.57, O at 2.62 Å.

| Path (Å) | x | y | z | Energy (eV) |
| --- | --- | --- | --- | --- |
| 0.00 | 1.134 | 0.776 | 0.328 | 1.248 |
| 0.44 | 1.093 | 0.754 | 0.341 | 1.460 |
| 0.88 | 1.063 | 0.725 | 0.358 | 1.964 |
| 1.31 | 1.042 | 0.695 | 0.378 | 2.217 |
| 1.71 | 1.017 | 0.668 | 0.398 | 2.039 |
| 2.09 | 0.990 | 0.646 | 0.422 | 1.608 |
| 2.48 | 0.963 | 0.628 | 0.450 | 0.953 |
| 2.87 | 0.942 | 0.612 | 0.480 | 0.223 |
| 3.27 | 0.942 | 0.595 | 0.496 | 0.000 |

Hop 33 takes the ion from the site of atom 18 in cell [−1 0 0] to that of atom 5. At the highest image its neighbours are Ru at 1.74, O at 2.43, O at 2.43, O at 2.62, O at 2.62, W at 2.68 Å.

| Path (Å) | x | y | z | Energy (eV) |
| --- | --- | --- | --- | --- |
| 0.00 | -0.222 | 0.678 | 0.097 | 0.962 |
| 0.46 | -0.191 | 0.665 | 0.112 | 1.139 |
| 0.92 | -0.146 | 0.642 | 0.128 | 1.833 |
| 1.38 | -0.099 | 0.603 | 0.125 | 2.698 |
| 1.83 | -0.060 | 0.560 | 0.120 | 3.086 |
| 2.29 | -0.027 | 0.522 | 0.125 | 2.700 |
| 2.75 | 0.018 | 0.487 | 0.128 | 1.824 |
| 3.21 | 0.080 | 0.447 | 0.111 | 1.134 |
| 3.67 | 0.126 | 0.419 | 0.097 | 0.962 |

Hop 34 takes the ion from the site of atom 20 in cell [0 0 0] to that of atom 5. At the highest image its neighbours are Ru at 2.21, W at 2.25, W at 2.26, O at 2.39, O at 2.53, O at 2.61 Å.

| Path (Å) | x | y | z | Energy (eV) |
| --- | --- | --- | --- | --- |
| 0.00 | 0.137 | 0.765 | 0.314 | 0.962 |
| 0.51 | 0.112 | 0.728 | 0.300 | 1.196 |
| 1.01 | 0.084 | 0.685 | 0.283 | 1.863 |
| 1.52 | 0.066 | 0.638 | 0.267 | 2.307 |
| 1.92 | 0.069 | 0.593 | 0.240 | 2.011 |
| 2.33 | 0.084 | 0.548 | 0.201 | 1.324 |
| 2.74 | 0.101 | 0.505 | 0.162 | 0.618 |
| 3.15 | 0.117 | 0.462 | 0.128 | 0.145 |
| 3.56 | 0.129 | 0.429 | 0.106 | 0.001 |

Hop 35 takes the ion from the site of atom 3 in cell [0 0 0] to that of atom 1. At the highest image its neighbours are Ru at 1.82, Ru at 2.13, O at 2.34, O at 2.47, O at 2.51, O at 2.60 Å.

| Path (Å) | x | y | z | Energy (eV) |
| --- | --- | --- | --- | --- |
| 0.00 | 0.578 | 0.381 | 0.497 | 1.150 |
| 0.42 | 0.620 | 0.375 | 0.509 | 1.405 |
| 0.84 | 0.680 | 0.374 | 0.526 | 2.241 |
| 1.23 | 0.737 | 0.376 | 0.549 | 2.870 |
| 1.63 | 0.777 | 0.385 | 0.583 | 3.115 |
| 2.06 | 0.825 | 0.402 | 0.618 | 2.871 |
| 2.49 | 0.878 | 0.420 | 0.652 | 2.181 |
| 2.91 | 0.930 | 0.439 | 0.682 | 1.398 |
| 3.31 | 0.968 | 0.456 | 0.696 | 1.193 |

Hop 36 takes the ion from the site of atom 9 in cell [0 0 0] to that of atom 7. At the highest image its neighbours are W at 1.72, O at 2.49, O at 2.52, O at 2.58, O at 2.60, O at 2.80 Å. The tries that converged had saddles at 1.257, 1.256 and 1.256 eV.

| Path (Å) | x | y | z | Energy (eV) |
| --- | --- | --- | --- | --- |
| 0.00 | 0.541 | 0.543 | 0.317 | 0.660 |
| 0.37 | 0.545 | 0.510 | 0.295 | 0.778 |
| 0.74 | 0.564 | 0.470 | 0.268 | 1.041 |
| 1.10 | 0.589 | 0.429 | 0.240 | 1.208 |
| 1.45 | 0.615 | 0.387 | 0.212 | 1.256 |
| 1.91 | 0.642 | 0.333 | 0.181 | 1.144 |
| 2.37 | 0.667 | 0.282 | 0.156 | 0.691 |
| 2.82 | 0.702 | 0.236 | 0.136 | 0.158 |
| 3.26 | 0.740 | 0.202 | 0.125 | 0.000 |

Hop 37 takes the ion from the site of atom 8 in cell [0 0 0] to that of atom 1. At the highest image its neighbours are Ru at 1.75, O at 2.40, Ru at 2.50, O at 2.57, Ru at 2.62, O at 2.62 Å.

| Path (Å) | x | y | z | Energy (eV) |
| --- | --- | --- | --- | --- |
| 0.00 | 0.364 | 0.565 | 0.875 | 1.150 |
| 0.41 | 0.415 | 0.547 | 0.864 | 1.393 |
| 0.83 | 0.497 | 0.531 | 0.848 | 2.089 |
| 1.26 | 0.582 | 0.521 | 0.831 | 2.421 |
| 1.68 | 0.668 | 0.506 | 0.808 | 2.236 |
| 2.08 | 0.751 | 0.486 | 0.777 | 1.894 |
| 2.49 | 0.834 | 0.470 | 0.744 | 1.190 |
| 2.90 | 0.914 | 0.457 | 0.712 | 0.442 |
| 3.32 | 0.967 | 0.460 | 0.698 | 0.253 |

Hop 38 takes the ion from the site of atom 10 in cell [0 0 0] to that of atom 5. At the highest image its neighbours are W at 1.75, O at 2.51, W at 2.53, O at 2.56, O at 2.56, O at 2.57 Å. The tries that converged had saddles at 1.988, 1.988 and 1.988 eV.

| Path (Å) | x | y | z | Energy (eV) |
| --- | --- | --- | --- | --- |
| 0.00 | 0.182 | 0.263 | 0.283 | 0.962 |
| 0.39 | 0.194 | 0.279 | 0.265 | 1.131 |
| 0.77 | 0.199 | 0.295 | 0.237 | 1.552 |
| 1.14 | 0.199 | 0.311 | 0.210 | 1.877 |
| 1.49 | 0.194 | 0.332 | 0.188 | 1.988 |
| 1.92 | 0.181 | 0.359 | 0.166 | 1.856 |
| 2.34 | 0.163 | 0.383 | 0.144 | 1.495 |
| 2.76 | 0.141 | 0.404 | 0.122 | 1.033 |
| 3.17 | 0.118 | 0.425 | 0.111 | 0.846 |

Hop 39 takes the ion from the site of atom 15 in cell [−1 1 0] to that of atom 6. At the highest image its neighbours are W at 1.81, Ru at 2.20, O at 2.35, O at 2.40, O at 2.52, O at 2.56 Å.

| Path (Å) | x | y | z | Energy (eV) |
| --- | --- | --- | --- | --- |
| 0.00 | -0.071 | 1.107 | 0.486 | 0.661 |
| 0.42 | -0.054 | 1.095 | 0.457 | 0.868 |
| 0.85 | -0.022 | 1.077 | 0.410 | 1.619 |
| 1.28 | 0.011 | 1.057 | 0.358 | 2.379 |
| 1.70 | 0.047 | 1.035 | 0.306 | 2.693 |
| 2.15 | 0.081 | 1.011 | 0.255 | 2.414 |
| 2.61 | 0.102 | 0.983 | 0.203 | 1.834 |
| 3.05 | 0.114 | 0.952 | 0.156 | 1.355 |
| 3.51 | 0.122 | 0.925 | 0.119 | 1.193 |

Hop 40 takes the ion from the site of atom 3 in cell [1 0 0] to that of atom 1. At the highest image its neighbours are Ru at 1.81, Ru at 2.12, O at 2.38, O at 2.47, O at 2.51, Ru at 2.53 Å.

| Path (Å) | x | y | z | Energy (eV) |
| --- | --- | --- | --- | --- |
| 0.00 | 1.570 | 0.384 | 0.496 | 1.149 |
| 0.43 | 1.522 | 0.401 | 0.515 | 1.395 |
| 0.85 | 1.448 | 0.420 | 0.542 | 2.041 |
| 1.27 | 1.367 | 0.437 | 0.569 | 2.569 |
| 1.69 | 1.293 | 0.448 | 0.607 | 2.812 |
| 2.15 | 1.210 | 0.456 | 0.646 | 2.603 |
| 2.61 | 1.116 | 0.462 | 0.668 | 2.107 |
| 3.07 | 1.030 | 0.466 | 0.686 | 1.436 |
| 3.52 | 0.974 | 0.459 | 0.696 | 1.193 |

Hop 41 takes the ion from the site of atom 15 in cell [−1 0 0] to that of atom 13. At the highest image its neighbours are Ru at 1.72, O at 2.41, O at 2.46, O at 2.53, O at 2.58, O at 2.60 Å.

| Path (Å) | x | y | z | Energy (eV) |
| --- | --- | --- | --- | --- |
| 0.00 | -0.067 | 0.113 | 0.496 | 0.846 |
| 0.41 | -0.009 | 0.093 | 0.478 | 1.099 |
| 0.84 | 0.073 | 0.071 | 0.447 | 2.051 |
| 1.27 | 0.163 | 0.057 | 0.417 | 2.804 |
| 1.72 | 0.256 | 0.047 | 0.388 | 3.003 |
| 2.10 | 0.333 | 0.039 | 0.359 | 2.813 |
| 2.50 | 0.407 | 0.033 | 0.331 | 2.199 |
| 2.91 | 0.480 | 0.027 | 0.306 | 1.446 |
| 3.33 | 0.532 | 0.032 | 0.291 | 1.193 |

Hop 42 takes the ion from the site of atom 11 in cell [0 0 −1] to that of atom 7. At the highest image its neighbours are Ru at 1.99, W at 2.14, O at 2.43, Ru at 2.52, O at 2.62, O at 2.79 Å.

| Path (Å) | x | y | z | Energy (eV) |
| --- | --- | --- | --- | --- |
| 0.00 | 0.761 | 0.307 | -0.118 | 0.661 |
| 0.52 | 0.782 | 0.299 | -0.095 | 0.937 |
| 1.03 | 0.802 | 0.297 | -0.057 | 1.807 |
| 1.54 | 0.816 | 0.301 | -0.013 | 2.438 |
| 2.00 | 0.803 | 0.278 | 0.017 | 2.184 |
| 2.47 | 0.781 | 0.248 | 0.041 | 1.809 |
| 2.93 | 0.758 | 0.221 | 0.065 | 1.082 |
| 3.39 | 0.746 | 0.202 | 0.092 | 0.425 |
| 3.86 | 0.751 | 0.190 | 0.113 | 0.253 |

Hop 43 takes the ion from the site of atom 16 in cell [0 0 0] to that of atom 2. At the highest image its neighbours are Ru at 1.75, O at 2.52, Ru at 2.53, O at 2.54, O at 2.56, O at 2.57 Å.

| Path (Å) | x | y | z | Energy (eV) |
| --- | --- | --- | --- | --- |
| 0.00 | 0.955 | 0.955 | 0.682 | 1.249 |
| 0.45 | 0.920 | 0.918 | 0.668 | 1.438 |
| 0.92 | 0.901 | 0.869 | 0.645 | 2.014 |
| 1.39 | 0.906 | 0.815 | 0.619 | 2.305 |
| 1.80 | 0.901 | 0.766 | 0.597 | 2.123 |
| 2.20 | 0.895 | 0.718 | 0.573 | 1.714 |
| 2.61 | 0.906 | 0.669 | 0.540 | 1.117 |
| 3.01 | 0.923 | 0.624 | 0.509 | 0.479 |
| 3.41 | 0.942 | 0.593 | 0.492 | 0.249 |

Hop 44 takes the ion from the site of atom 19 in cell [0 1 0] to that of atom 14. At the highest image its neighbours are Ru at 2.08, W at 2.16, Ru at 2.40, O at 2.42, O at 2.64, O at 2.80 Å.

| Path (Å) | x | y | z | Energy (eV) |
| --- | --- | --- | --- | --- |
| 0.00 | 0.389 | 1.076 | 0.901 | 0.249 |
| 0.54 | 0.393 | 1.029 | 0.873 | 0.492 |
| 1.08 | 0.393 | 0.969 | 0.845 | 1.209 |
| 1.61 | 0.396 | 0.906 | 0.821 | 1.910 |
| 2.15 | 0.406 | 0.843 | 0.784 | 2.318 |
| 2.57 | 0.396 | 0.811 | 0.749 | 1.855 |
| 2.98 | 0.379 | 0.781 | 0.720 | 1.116 |
| 3.39 | 0.362 | 0.754 | 0.699 | 0.698 |
| 3.78 | 0.352 | 0.731 | 0.681 | 0.588 |

Hop 45 takes the ion from the site of atom 8 in cell [0 0 0] to that of atom 3. At the highest image its neighbours are Ru at 1.78, Ru at 2.13, Ru at 2.27, O at 2.35, O at 2.45, O at 2.47 Å.

| Path (Å) | x | y | z | Energy (eV) |
| --- | --- | --- | --- | --- |
| 0.00 | 0.362 | 0.569 | 0.879 | 1.193 |
| 0.62 | 0.385 | 0.538 | 0.848 | 1.516 |
| 1.23 | 0.427 | 0.492 | 0.791 | 2.163 |
| 1.83 | 0.465 | 0.444 | 0.715 | 2.501 |
| 2.29 | 0.490 | 0.418 | 0.655 | 2.233 |
| 2.75 | 0.523 | 0.401 | 0.597 | 1.766 |
| 3.21 | 0.551 | 0.391 | 0.548 | 1.178 |
| 3.68 | 0.575 | 0.386 | 0.510 | 0.464 |
| 4.16 | 0.586 | 0.382 | 0.490 | 0.253 |

Hop 46 takes the ion from the site of atom 15 in cell [0 0 0] to that of atom 3. At the highest image its neighbours are Ru at 2.26, Ru at 2.27, Ru at 2.34, Ru at 2.35, O at 2.42, O at 2.43 Å.

| Path (Å) | x | y | z | Energy (eV) |
| --- | --- | --- | --- | --- |
| 0.00 | 0.926 | 0.114 | 0.492 | 1.193 |
| 0.48 | 0.891 | 0.139 | 0.496 | 1.400 |
| 0.95 | 0.846 | 0.180 | 0.511 | 2.137 |
| 1.41 | 0.794 | 0.227 | 0.530 | 3.037 |
| 1.90 | 0.730 | 0.272 | 0.542 | 3.508 |
| 2.36 | 0.678 | 0.303 | 0.531 | 3.068 |
| 2.84 | 0.644 | 0.331 | 0.511 | 2.146 |
| 3.32 | 0.613 | 0.357 | 0.496 | 1.391 |
| 3.79 | 0.583 | 0.378 | 0.492 | 1.193 |

Hop 47 takes the ion from the site of atom 19 in cell [0 0 −1] to that of atom 10. At the highest image its neighbours are W at 1.75, O at 2.42, O at 2.43, W at 2.45, O at 2.51, O at 2.52 Å. The tries that converged had saddles at 2.086, 2.086 and 2.088 eV.

| Path (Å) | x | y | z | Energy (eV) |
| --- | --- | --- | --- | --- |
| 0.00 | 0.398 | 0.067 | -0.100 | 0.846 |
| 0.43 | 0.381 | 0.091 | -0.067 | 1.009 |
| 0.86 | 0.343 | 0.116 | -0.021 | 1.490 |
| 1.27 | 0.305 | 0.141 | 0.028 | 1.920 |
| 1.69 | 0.270 | 0.167 | 0.079 | 2.086 |
| 2.15 | 0.238 | 0.196 | 0.138 | 1.901 |
| 2.62 | 0.213 | 0.220 | 0.196 | 1.387 |
| 3.08 | 0.191 | 0.241 | 0.250 | 0.793 |
| 3.54 | 0.171 | 0.258 | 0.285 | 0.588 |

Hop 48 takes the ion from the site of atom 19 in cell [0 1 −1] to that of atom 6. At the highest image its neighbours are W at 1.71, O at 2.54, O at 2.56, O at 2.61, O at 2.62, O at 2.84 Å. The tries that converged had saddles at 1.773, 1.773 and 1.773 eV.

| Path (Å) | x | y | z | Energy (eV) |
| --- | --- | --- | --- | --- |
| 0.00 | 0.384 | 1.083 | -0.094 | 0.661 |
| 0.49 | 0.343 | 1.057 | -0.082 | 0.927 |
| 0.99 | 0.293 | 1.030 | -0.055 | 1.415 |
| 1.51 | 0.249 | 1.003 | -0.024 | 1.682 |
| 2.04 | 0.208 | 0.978 | 0.013 | 1.773 |
| 2.43 | 0.175 | 0.962 | 0.041 | 1.712 |
| 2.83 | 0.147 | 0.949 | 0.071 | 1.398 |
| 3.25 | 0.127 | 0.937 | 0.102 | 0.811 |
| 3.67 | 0.122 | 0.929 | 0.122 | 0.587 |

A hop's forward barrier is its saddle less its start, and its backward one the saddle less its end. The last column is the furthest that any other atom ends from where it began, which is large when the hop rearranges its surroundings.

| Hop | Length (Å) | Start (eV) | Saddle (eV) | End (eV) | Forward (eV) | Back (eV) | Steps | Others move (Å) |
| --- | --- | --- | --- | --- | --- | --- | --- | --- |
| 1 | 2.54 | 1.249 | 2.804 | 1.193 | 1.555 | 1.611 | 64 | 0.27 |
| 2 | 2.55 | 1.149 | 4.516 | 1.149 | 3.367 | 3.367 | 73 | 0.20 |
| 3 | 2.58 | 1.149 | 1.791 | 0.253 | 0.642 | 1.538 | 61 | 0.29 |
| 4 | 2.58 | 1.150 | 1.889 | 0.253 | 0.738 | 1.636 | 59 | 0.26 |
| 5 | 2.60 | 0.660 | 1.597 | 0.845 | 0.936 | 0.751 | 66 | 0.47 |
| 6 | 2.61 | 1.249 | 1.646 | 0.001 | 0.397 | 1.644 | 57 | 0.36 |
| 7 | 2.62 | 0.661 | 1.602 | 0.847 | 0.941 | 0.755 | 52 | 0.45 |
| 8 | 2.62 | 0.846 | 2.541 | 0.847 | 1.696 | 1.694 | 61 | 0.32 |
| 9 | 2.64 | 1.193 | 1.741 | 0.000 | 0.549 | 1.741 | 76 | 0.33 |
| 10 | 2.64 | 1.249 | 1.928 | 0.848 | 0.679 | 1.080 | 69 | 0.47 |
| 11 | 2.65 | 0.249 | 1.370 | 0.001 | 1.121 | 1.369 | 74 | 0.31 |
| 12 | 2.66 | 1.150 | 2.789 | 1.249 | 1.639 | 1.540 | 61 | 0.23 |
| 13 | 2.67 | 1.249 | 2.218 | 0.249 | 0.969 | 1.969 | 57 | 0.23 |
| 14 | 2.68 | 0.587 | 1.158 | 0.590 | 0.571 | 0.569 | 42 | 0.49 |
| 15 | 2.68 | 0.661 | 1.627 | 0.588 | 0.966 | 1.040 | 83 | 0.54 |
| 16 | 2.68 | 0.661 | 2.040 | 0.845 | 1.379 | 1.195 | 73 | 0.49 |
| 17 | 2.68 | 1.192 | 2.411 | 0.250 | 1.218 | 2.161 | 64 | 0.17 |
| 18 | 2.71 | 0.587 | 1.847 | 0.249 | 1.260 | 1.598 | 69 | 0.47 |
| 19 | 2.72 | 0.962 | 1.316 | 0.002 | 0.355 | 1.315 | 80 | 0.51 |
| 20 | 2.72 | 1.249 | 2.285 | 0.002 | 1.036 | 2.283 | 45 | 0.33 |
| 21 | 2.73 | 0.962 | 1.723 | 0.661 | 0.761 | 1.062 | 78 | 0.55 |
| 22 | 2.73 | 1.193 | 2.732 | 1.149 | 1.539 | 1.583 | 66 | 0.15 |
| 23 | 2.73 | 0.253 | 2.043 | 0.963 | 1.790 | 1.080 | 72 | 0.50 |
| 24 | 2.73 | 0.250 | 1.362 | 0.249 | 1.112 | 1.113 | 66 | 0.26 |
| 25 | 2.73 | 1.249 | 2.242 | 0.249 | 0.993 | 1.992 | 66 | 0.25 |
| 26 | 2.73 | 0.253 | 1.530 | 0.249 | 1.276 | 1.280 | 67 | 0.26 |
| 27 | 2.73 | 0.846 | 2.436 | 1.193 | 1.590 | 1.243 | 64 | 0.38 |
| 28 | 2.74 | 0.253 | 2.223 | 0.587 | 1.970 | 1.636 | 73 | 0.47 |
| 29 | 2.74 | 1.192 | 2.933 | 0.846 | 1.741 | 2.088 | 66 | 0.29 |
| 30 | 2.74 | 0.002 | 0.908 | 0.001 | 0.905 | 0.907 | 94 | 0.27 |
| 31 | 2.75 | 0.962 | 2.716 | 0.588 | 1.754 | 2.129 | 85 | 0.52 |
| 32 | 2.75 | 1.248 | 2.217 | 0.000 | 0.968 | 2.216 | 54 | 0.33 |
| 33 | 2.75 | 0.962 | 3.086 | 0.962 | 2.124 | 2.124 | 55 | 0.52 |
| 34 | 2.75 | 0.962 | 2.307 | 0.001 | 1.344 | 2.305 | 64 | 0.51 |
| 35 | 2.76 | 1.150 | 3.115 | 1.193 | 1.965 | 1.922 | 58 | 0.16 |
| 36 | 2.76 | 0.660 | 1.256 | 0.000 | 0.595 | 1.255 | 69 | 0.47 |
| 37 | 2.77 | 1.150 | 2.421 | 0.253 | 1.272 | 2.168 | 57 | 0.19 |
| 38 | 2.77 | 0.962 | 1.988 | 0.846 | 1.026 | 1.142 | 55 | 0.56 |
| 39 | 2.79 | 0.661 | 2.693 | 1.193 | 2.031 | 1.500 | 80 | 0.40 |
| 40 | 2.79 | 1.149 | 2.812 | 1.193 | 1.663 | 1.619 | 62 | 0.16 |
| 41 | 2.79 | 0.846 | 3.003 | 1.193 | 2.157 | 1.810 | 63 | 0.29 |
| 42 | 2.79 | 0.661 | 2.438 | 0.253 | 1.777 | 2.185 | 116 | 0.38 |
| 43 | 2.80 | 1.249 | 2.305 | 0.249 | 1.056 | 2.056 | 60 | 0.26 |
| 44 | 2.81 | 0.249 | 2.318 | 0.588 | 2.069 | 1.730 | 88 | 0.47 |
| 45 | 2.86 | 1.193 | 2.501 | 0.253 | 1.308 | 2.248 | 70 | 0.20 |
| 46 | 2.86 | 1.193 | 3.508 | 1.193 | 2.315 | 2.315 | 60 | 0.16 |
| 47 | 2.86 | 0.846 | 2.086 | 0.588 | 1.240 | 1.497 | 71 | 0.52 |
| 48 | 2.88 | 0.661 | 1.773 | 0.587 | 1.112 | 1.185 | 68 | 0.58 |

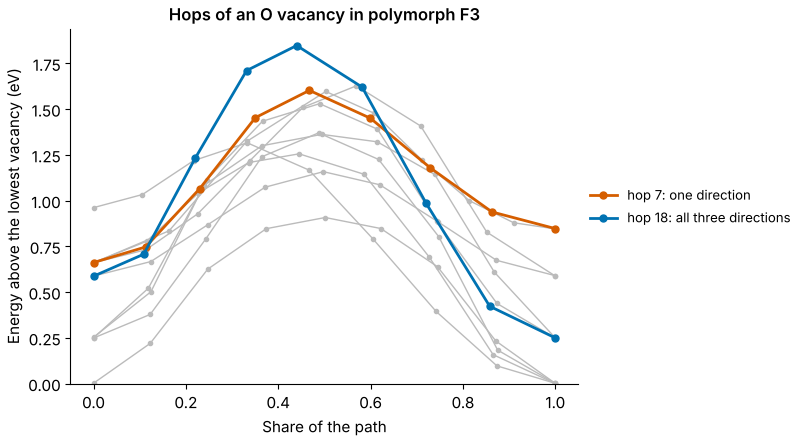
The energy along the ten lowest hops of an O vacancy in polymorph F3, and 1 more that opens a way across, with a point for each image of the band. The coloured ones are those that first open a way across the crystal.

The ends also give a vacancy's energy on each kind of site. Where the lowest and highest differ, the vacancy can relax in more than one way.

| Atoms | Lowest end (eV) | Highest end (eV) |
| --- | --- | --- |
| 9 and 20 | 0.000 | 0.002 |
| 14 and 16 | 0.249 | 0.250 |
| 8 and 11 | 0.253 | 0.253 |
| 12 and 19 | 0.587 | 0.590 |
| 6 and 7 | 0.660 | 0.661 |
| 10 and 13 | 0.845 | 0.848 |
| 5 and 18 | 0.962 | 0.963 |
| 1 and 4 | 1.149 | 1.150 |
| 3 and 15 | 1.192 | 1.193 |
| 2 and 17 | 1.248 | 1.249 |

An easy hop may only rattle a vacancy between two sites. So the hops and their copies under the symmetry were added in order of their saddles, until they joined a site to its own image in another cell. That saddle, measured from the lowest vacancy, is the barrier to crossing the crystal.

| Crosses | Barrier (eV) | Set by hop |
| --- | --- | --- |
| along [0 1 0] | 1.602 | 7 |
| in all three directions | 1.847 | 18 |

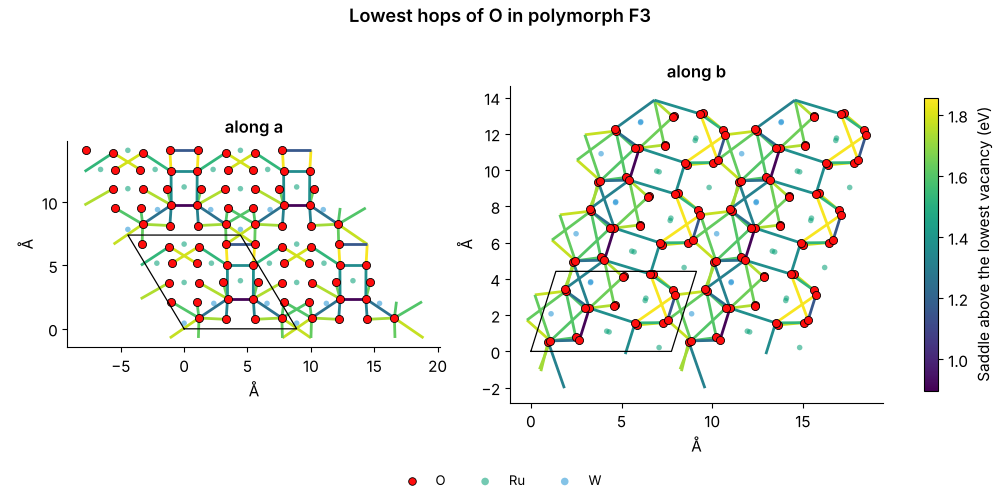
The O sites of polymorph F3 (outlined) and the hops between them whose saddles lie at most 1.85 eV above the lowest vacancy, drawn as straight lines and coloured by that height. They cross the crystal in all three directions. The black outline is the smallest cell (a, b, c = 4.62, 8.88, 8.93 Å; α, β, γ = 120°, 75°, 90°), whose axes needn't be the conventional cell's. Hops that overlap in projection may lie at different depths.

A vacancy's strain and charge reach its images, so the limiting hops were found again in 4×3×3 cells (1008 sites, 17.7 Å wide). The largest of the changes in a hop's forward barrier, its backward barrier and its saddle's height above the band's lowest point is taken as the error, or 0.01 eV if it's less.

| Hop | The band's energies in the larger box (eV) | Forward and back there (eV) | In the first box (eV) |
| --- | --- | --- | --- |
| 7 | 0.000, 0.092, 0.401, 0.771, 0.941, 0.802, 0.519, 0.276, 0.198 | 0.941, 0.743 | 0.941, 0.755 |
| 18 | 0.000, 0.233, 0.992, 1.259, 1.114, 0.668, 0.106, -0.265, -0.353 | 1.259, 1.612 | 1.260, 1.598 |

An O vacancy crosses the crystal along [0 1 0] over 1.60 ± 0.01 eV and in all three directions over 1.85 ± 0.01 eV. The error is the change in the limiting hop's own barrier in a larger box,
  though a way in more directions may need an earlier row's hop too, and share its error. It leaves out any change in that hop's height above the lowest vacancy, and the potential's own error.

With no vacancies put in, no diffusion of O through the framework was resolved in 40 ps at up to 1850 K.

No run with vacancies was made.

## Valence photoemission of Ru5W3O20, polymorph F3

An X-ray ejects a valence electron from close to a nucleus, where its orbital is much as in the free atom. So the spectrum is the density of filled states, with each element's s, p, d and f parts weighted by that atomic shell's cross-section: I(E) = Σ (σ/s) × D(E), with s the share that is explained below. The weights fall at different rates as the photons harden, so two photon energies tell the orbitals apart.

The states are from r²SCAN+U, at a cutoff of 500 eV, on the structure that r²SCAN+rVV10 relaxed, and are repeated in LAK, a meta-GGA of another design, for an error bar. Their energies are Kohn–Sham levels, which put localised bands at too small a binding energy. Spin–orbit splitting, satellites, lifetimes and the angle of emission are left out. Spectra are broadened to 0.6 eV at half height.

A cross-section is for a whole electron, while D(E) counts only the part of each state that lies inside the atoms' spheres. So each cross-section is divided by the share of the free atom's orbital that lies inside the same sphere. That is rough where the share is small, as for a cation's empty outer shells.

Nothing bound by more than 34 eV is shown, nor these shells, which lie near that limit or are frozen in the core: W 4f.

Ordering of polymorph F3: F3-1, C2, 28 atoms, standing for orderings with 99% of the polymorph's weight at 300 K. Taken as metals: RuO2.

Spins in F3-1 are collinear and opposed, as relaxed, which need not be the lowest order; in O2 are parallel (ferromagnetic), as relaxed, which need not be the lowest order. U − J is 1.8 eV on Ru (set by HSE06's moment), in r²SCAN and LAK alike. The orbitals' filling isn't controlled, so a shell that can be filled in several ways need not be in the lowest, or in the same one in every run. There is no Hubbard U in RuO2, since metals and phases without spin get none, so a comparison between a phase with it and one without mixes two methods, which ± leaves out.

For reference, RuO2, WO3 and O2 are relaxed in the same way and put through the same calculation, but for the U. They made up the lowest mixture of competing phases at 0 K in the learned potential of the structure search. DFT may favour another mixture, so a sample that split could hold other phases, with other spectra.

The cross-sections are calculated for free atoms in their ground configurations, in the Hartree–Fock–Slater model, without relativity. For each electron of a shell l they are σ = (4π²αω/3)[l R(l − 1)² + (l + 1) R(l + 1)²]/(2l + 1), with R the radial dipole integral to the continuum. Each orbital is given the cross-section of the element's outermost shell of that kind. Where the filled s or p shell beneath is in the valence too, states within 6 eV of that deep band's peak are given the deep shell's cross-section instead. A d or f part with no such shell in the valence is mostly the neighbours' tails, and gets no weight.

| Shell | Level in the free atom (eV) | Barns per electron at 1.5 keV | Barns per electron at 6 keV | Radius set for the sphere (Å) | Share inside it |
| --- | --- | --- | --- | --- | --- |
| O 2s | -29.2 | 934 | 18.3 | 0.85 | 0.85 |
| O 2p | -14.2 | 63.5 | 0.31 | 0.85 | 0.778 |
| Ru 5s | -6.0 | 243 | 16.1 | 1.45 | 0.307 |
| Ru 5p | -3.2 | 83.3 | 3.13 | 1.45 | 0.0803 |
| Ru 4d | -9.4 | 1290 | 13.1 | 1.45 | 0.93 |
| W 6s | -6.6 | 271 | 20.8 | 1.45 | 0.309 |
| W 6p | -3.4 | 113 | 7.55 | 1.45 | 0.0901 |
| W 5d | -9.3 | 1600 | 50.6 | 1.45 | 0.881 |

### Ru5W3O20, polymorph F3, ordering F3-1

In r²SCAN+U, on a 6×4×4 mesh, the highest filled level is at 5.8642 eV. The settings and the last cycles are below, and then, as a sample of VASP's projections, those of the highest filled band of spin up at the first k-point. The atoms are 20 O, 5 Ru, 3 W, in that order.

```
ENCUT = 500
ISMEAR = 0
SIGMA = 0.03
ISPIN = 2
LDAU = True
LDAUL = -1 2 -1
LDAUU = 0.0 1.8 0.0
METAGGA = R2SCAN
LORBIT = 1
RWIGS = 0.85 1.45 1.45

       N       E                     dE             d eps       ncg     rms          rms(c)
DAV:  18    -0.442145688133E+03   -0.54887E-04   -0.42263E-04 39200   0.160E-01    0.971E-02
DAV:  19    -0.442145696033E+03   -0.79001E-05   -0.14212E-04 29608   0.979E-02
   1 F= -.44214570E+03 E0= -.44214570E+03  d E =-.214141E-28  mag=     2.0000

band   122 # energy    5.44259886 # occ.  1.00000000
ion      s     py     pz     px    dxy    dyz    dz2    dxz  x2-y2  fy3x2   fxyz   fyz2    fz3   fxz2   fzx2    fx3    tot
    1  0.000  0.001  0.001  0.004  0.000  0.000  0.000  0.000  0.000  0.000  0.000  0.000  0.000  0.000  0.000  0.000  0.006
    2  0.001  0.000  0.002  0.001  0.000  0.000  0.000  0.000  0.000  0.000  0.000  0.000  0.000  0.000  0.000  0.000  0.004
    3  0.001  0.002  0.000  0.030  0.000  0.000  0.000  0.000  0.000  0.000  0.000  0.000  0.000  0.000  0.000  0.000  0.033
    4  0.000  0.001  0.001  0.004  0.000  0.000  0.000  0.000  0.000  0.000  0.000  0.000  0.000  0.000  0.000  0.000  0.006
    5  0.000  0.004  0.000  0.009  0.000  0.000  0.000  0.000  0.000  0.000  0.000  0.000  0.000  0.000  0.000  0.000  0.013
    6  0.000  0.003  0.000  0.009  0.000  0.000  0.000  0.000  0.000  0.000  0.000  0.000  0.000  0.000  0.000  0.000  0.011
    7  0.000  0.003  0.000  0.009  0.000  0.000  0.000  0.000  0.000  0.000  0.000  0.000  0.000  0.000  0.000  0.000  0.011
    8  0.001  0.021  0.006  0.000  0.000  0.000  0.001  0.000  0.000  0.000  0.000  0.000  0.000  0.000  0.000  0.000  0.028
    9  0.000  0.010  0.003  0.007  0.000  0.000  0.000  0.000  0.000  0.000  0.000  0.000  0.000  0.000  0.000  0.000  0.020
   10  0.000  0.005  0.001  0.001  0.000  0.000  0.000  0.000  0.000  0.000  0.000  0.000  0.000  0.000  0.000  0.000  0.007
   11  0.001  0.021  0.006  0.000  0.000  0.000  0.001  0.000  0.000  0.000  0.000  0.000  0.000  0.000  0.000  0.000  0.028
   12  0.001  0.003  0.005  0.001  0.000  0.000  0.000  0.000  0.000  0.000  0.000  0.000  0.000  0.000  0.000  0.000  0.010
   13  0.000  0.005  0.001  0.001  0.000  0.000  0.000  0.000  0.000  0.000  0.000  0.000  0.000  0.000  0.000  0.000  0.007
   14  0.000  0.011  0.001  0.006  0.000  0.000  0.000  0.000  0.000  0.000  0.000  0.000  0.000  0.000  0.000  0.000  0.018
   15  0.001  0.002  0.000  0.030  0.000  0.000  0.000  0.000  0.000  0.000  0.000  0.000  0.000  0.000  0.000  0.000  0.033
   16  0.000  0.011  0.001  0.006  0.000  0.000  0.000  0.000  0.000  0.000  0.000  0.000  0.000  0.000  0.000  0.000  0.018
   17  0.001  0.000  0.002  0.001  0.000  0.000  0.000  0.000  0.000  0.000  0.000  0.000  0.000  0.000  0.000  0.000  0.004
   18  0.000  0.004  0.000  0.009  0.000  0.000  0.000  0.000  0.000  0.000  0.000  0.000  0.000  0.000  0.000  0.000  0.013
   19  0.001  0.003  0.005  0.001  0.000  0.000  0.000  0.000  0.000  0.000  0.000  0.000  0.000  0.000  0.000  0.000  0.010
   20  0.000  0.010  0.003  0.007  0.000  0.000  0.000  0.000  0.000  0.000  0.000  0.000  0.000  0.000  0.000  0.000  0.020
   21  0.002  0.001  0.000  0.000  0.000  0.000  0.014  0.001  0.047  0.000  0.000  0.002  0.000  0.000  0.000  0.000  0.068
   22  0.000  0.000  0.001  0.000  0.004  0.003  0.104  0.008  0.051  0.000  0.000  0.001  0.000  0.000  0.001  0.000  0.173
   23  0.002  0.000  0.000  0.000  0.000  0.000  0.018  0.000  0.055  0.000  0.000  0.000  0.000  0.000  0.000  0.000  0.076
   24  0.001  0.001  0.000  0.000  0.000  0.000  0.001  0.051  0.008  0.001  0.000  0.000  0.000  0.000  0.000  0.000  0.064
   25  0.000  0.000  0.001  0.000  0.004  0.003  0.104  0.008  0.051  0.000  0.000  0.001  0.000  0.000  0.001  0.000  0.173
   26  0.000  0.001  0.000  0.000  0.000  0.000  0.000  0.002  0.017  0.000  0.000  0.001  0.000  0.000  0.000  0.000  0.021
   27  0.000  0.000  0.000  0.000  0.000  0.000  0.000  0.000  0.001  0.000  0.001  0.000  0.000  0.001  0.000  0.000  0.004
   28  0.000  0.000  0.000  0.000  0.000  0.000  0.000  0.000  0.001  0.000  0.001  0.000  0.000  0.001  0.000  0.000  0.004
tot    0.013  0.121  0.040  0.137  0.009  0.007  0.243  0.071  0.232  0.002  0.003  0.005  0.000  0.001  0.002  0.001  0.888
```

The run in LAK gave nothing, since the electrons didn't settle.

The filled states of r²SCAN+U, per eV and atom, summed from VASP's projections with a Gaussian of standard deviation 0.15 eV, and the two spectra in barns per eV and atom, are below. Rows with next to no filled states are left out.

| Binding energy (eV) | O s | O p | Ru s | Ru p | Ru d | Ru f | W s | W p | W d | W f | At 1.5 keV | At 6 keV |
| --- | --- | --- | --- | --- | --- | --- | --- | --- | --- | --- | --- | --- |
| -0.2 | 0.000 | 0.003 | 0.000 | 0.000 | 0.006 | 0.000 | 0.000 | 0.000 | 0.000 | 0.000 | 26.6 | 0.309 |
| 0.0 | 0.000 | 0.019 | 0.000 | 0.000 | 0.035 | 0.001 | 0.000 | 0.000 | 0.001 | 0.000 | 75 | 0.877 |
| 0.2 | 0.001 | 0.050 | 0.001 | 0.001 | 0.093 | 0.002 | 0.000 | 0.001 | 0.003 | 0.001 | 152 | 1.8 |
| 0.4 | 0.001 | 0.103 | 0.001 | 0.002 | 0.172 | 0.003 | 0.000 | 0.001 | 0.007 | 0.001 | 232 | 2.76 |
| 0.6 | 0.001 | 0.141 | 0.001 | 0.003 | 0.186 | 0.004 | 0.000 | 0.002 | 0.008 | 0.002 | 287 | 3.43 |
| 0.8 | 0.001 | 0.168 | 0.001 | 0.003 | 0.201 | 0.005 | 0.000 | 0.002 | 0.008 | 0.003 | 326 | 3.91 |
| 1.0 | 0.001 | 0.191 | 0.002 | 0.004 | 0.242 | 0.005 | 0.001 | 0.003 | 0.011 | 0.004 | 351 | 4.24 |
| 1.2 | 0.001 | 0.188 | 0.002 | 0.004 | 0.233 | 0.005 | 0.001 | 0.003 | 0.011 | 0.003 | 336 | 4.08 |
| 1.4 | 0.001 | 0.178 | 0.001 | 0.003 | 0.174 | 0.004 | 0.001 | 0.002 | 0.009 | 0.003 | 275 | 3.36 |
| 1.6 | 0.001 | 0.204 | 0.001 | 0.002 | 0.108 | 0.004 | 0.000 | 0.001 | 0.007 | 0.003 | 201 | 2.48 |
| 1.8 | 0.001 | 0.256 | 0.001 | 0.003 | 0.062 | 0.006 | 0.000 | 0.001 | 0.005 | 0.004 | 147 | 1.9 |
| 2.0 | 0.001 | 0.353 | 0.001 | 0.004 | 0.044 | 0.009 | 0.000 | 0.002 | 0.006 | 0.007 | 133 | 1.85 |
| 2.2 | 0.002 | 0.476 | 0.001 | 0.006 | 0.055 | 0.013 | 0.001 | 0.004 | 0.009 | 0.012 | 151 | 2.28 |
| 2.4 | 0.003 | 0.519 | 0.002 | 0.008 | 0.069 | 0.015 | 0.001 | 0.005 | 0.013 | 0.014 | 180 | 2.9 |
| 2.6 | 0.004 | 0.519 | 0.002 | 0.010 | 0.082 | 0.015 | 0.001 | 0.007 | 0.018 | 0.015 | 204 | 3.48 |
| 2.8 | 0.004 | 0.469 | 0.003 | 0.013 | 0.085 | 0.014 | 0.001 | 0.008 | 0.020 | 0.013 | 216 | 3.91 |
| 3.0 | 0.003 | 0.407 | 0.003 | 0.014 | 0.080 | 0.013 | 0.002 | 0.009 | 0.020 | 0.011 | 221 | 4.29 |
| 3.2 | 0.003 | 0.388 | 0.004 | 0.017 | 0.078 | 0.014 | 0.002 | 0.012 | 0.023 | 0.010 | 229 | 4.78 |
| 3.4 | 0.004 | 0.399 | 0.004 | 0.021 | 0.080 | 0.014 | 0.002 | 0.016 | 0.027 | 0.009 | 244 | 5.39 |
| 3.6 | 0.004 | 0.399 | 0.005 | 0.023 | 0.082 | 0.013 | 0.002 | 0.018 | 0.031 | 0.009 | 261 | 5.97 |
| 3.8 | 0.004 | 0.394 | 0.005 | 0.023 | 0.087 | 0.012 | 0.003 | 0.019 | 0.037 | 0.009 | 278 | 6.44 |
| 4.0 | 0.005 | 0.387 | 0.006 | 0.022 | 0.093 | 0.012 | 0.003 | 0.018 | 0.043 | 0.008 | 292 | 6.77 |
| 4.2 | 0.005 | 0.367 | 0.007 | 0.021 | 0.096 | 0.011 | 0.004 | 0.015 | 0.045 | 0.008 | 301 | 6.95 |
| 4.4 | 0.005 | 0.348 | 0.008 | 0.021 | 0.097 | 0.011 | 0.004 | 0.013 | 0.049 | 0.007 | 308 | 7.09 |
| 4.6 | 0.005 | 0.340 | 0.009 | 0.022 | 0.101 | 0.011 | 0.005 | 0.012 | 0.053 | 0.007 | 316 | 7.23 |
| 4.8 | 0.006 | 0.325 | 0.009 | 0.022 | 0.103 | 0.010 | 0.005 | 0.011 | 0.053 | 0.006 | 321 | 7.36 |
| 5.0 | 0.006 | 0.318 | 0.010 | 0.021 | 0.105 | 0.010 | 0.005 | 0.010 | 0.056 | 0.006 | 326 | 7.46 |
| 5.2 | 0.006 | 0.309 | 0.010 | 0.021 | 0.106 | 0.009 | 0.006 | 0.011 | 0.057 | 0.006 | 330 | 7.52 |
| 5.4 | 0.006 | 0.300 | 0.009 | 0.019 | 0.113 | 0.008 | 0.006 | 0.010 | 0.056 | 0.005 | 332 | 7.48 |
| 5.6 | 0.006 | 0.284 | 0.009 | 0.017 | 0.118 | 0.007 | 0.007 | 0.009 | 0.055 | 0.005 | 330 | 7.31 |
| 5.8 | 0.005 | 0.259 | 0.008 | 0.014 | 0.114 | 0.006 | 0.007 | 0.008 | 0.051 | 0.004 | 325 | 7.16 |
| 6.0 | 0.005 | 0.260 | 0.010 | 0.013 | 0.118 | 0.005 | 0.008 | 0.008 | 0.051 | 0.004 | 330 | 7.25 |
| 6.2 | 0.005 | 0.275 | 0.014 | 0.014 | 0.126 | 0.005 | 0.010 | 0.008 | 0.052 | 0.004 | 345 | 7.61 |
| 6.4 | 0.005 | 0.285 | 0.016 | 0.013 | 0.135 | 0.004 | 0.011 | 0.007 | 0.056 | 0.003 | 365 | 8.03 |
| 6.6 | 0.004 | 0.288 | 0.015 | 0.012 | 0.144 | 0.003 | 0.010 | 0.006 | 0.064 | 0.003 | 390 | 8.51 |
| 6.8 | 0.004 | 0.303 | 0.014 | 0.012 | 0.154 | 0.003 | 0.010 | 0.005 | 0.077 | 0.002 | 416 | 9 |
| 7.0 | 0.003 | 0.315 | 0.015 | 0.014 | 0.161 | 0.003 | 0.010 | 0.004 | 0.087 | 0.002 | 428 | 9.15 |
| 7.2 | 0.003 | 0.287 | 0.014 | 0.012 | 0.159 | 0.002 | 0.008 | 0.004 | 0.078 | 0.002 | 410 | 8.64 |
| 7.4 | 0.002 | 0.238 | 0.012 | 0.009 | 0.148 | 0.002 | 0.007 | 0.003 | 0.059 | 0.001 | 378 | 7.88 |
| 7.6 | 0.002 | 0.212 | 0.012 | 0.007 | 0.127 | 0.001 | 0.009 | 0.003 | 0.059 | 0.001 | 361 | 7.62 |
| 7.8 | 0.002 | 0.252 | 0.017 | 0.005 | 0.146 | 0.001 | 0.012 | 0.003 | 0.079 | 0.001 | 349 | 7.4 |
| 8.0 | 0.001 | 0.208 | 0.014 | 0.003 | 0.141 | 0.001 | 0.008 | 0.002 | 0.056 | 0.001 | 281 | 5.81 |
| 8.2 | 0.000 | 0.072 | 0.004 | 0.001 | 0.060 | 0.000 | 0.002 | 0.001 | 0.015 | 0.000 | 159 | 3.13 |
| 8.4 | 0.000 | 0.009 | 0.000 | 0.000 | 0.008 | 0.000 | 0.000 | 0.000 | 0.001 | 0.000 | 58.2 | 1.08 |
| 8.6 | 0.000 | 0.000 | 0.000 | 0.000 | 0.000 | 0.000 | 0.000 | 0.000 | 0.000 | 0.000 | 13.2 | 0.23 |
| 18.2 | 0.001 | 0.000 | 0.000 | 0.000 | 0.000 | 0.000 | 0.000 | 0.000 | 0.000 | 0.000 | 22.8 | 0.527 |
| 18.4 | 0.022 | 0.000 | 0.000 | 0.001 | 0.000 | 0.000 | 0.000 | 0.001 | 0.000 | 0.001 | 99.8 | 2.3 |
| 18.6 | 0.172 | 0.000 | 0.000 | 0.006 | 0.003 | 0.003 | 0.001 | 0.010 | 0.002 | 0.004 | 278 | 6.37 |
| 18.8 | 0.421 | 0.001 | 0.001 | 0.017 | 0.009 | 0.008 | 0.002 | 0.022 | 0.007 | 0.009 | 542 | 12.3 |
| 19.0 | 0.670 | 0.002 | 0.003 | 0.032 | 0.021 | 0.014 | 0.004 | 0.027 | 0.017 | 0.011 | 808 | 18.1 |
| 19.2 | 0.829 | 0.003 | 0.005 | 0.036 | 0.038 | 0.016 | 0.005 | 0.027 | 0.030 | 0.011 | 962 | 21.4 |
| 19.4 | 0.713 | 0.003 | 0.007 | 0.025 | 0.040 | 0.010 | 0.005 | 0.020 | 0.036 | 0.008 | 969 | 21.3 |
| 19.6 | 0.662 | 0.003 | 0.011 | 0.016 | 0.046 | 0.007 | 0.005 | 0.011 | 0.046 | 0.004 | 895 | 19.6 |
| 19.8 | 0.601 | 0.003 | 0.015 | 0.011 | 0.046 | 0.005 | 0.008 | 0.006 | 0.040 | 0.003 | 764 | 16.7 |
| 20.0 | 0.398 | 0.002 | 0.016 | 0.007 | 0.025 | 0.003 | 0.011 | 0.003 | 0.019 | 0.002 | 581 | 13 |
| 20.2 | 0.297 | 0.002 | 0.016 | 0.005 | 0.011 | 0.002 | 0.014 | 0.002 | 0.008 | 0.002 | 405 | 9.34 |
| 20.4 | 0.189 | 0.001 | 0.012 | 0.003 | 0.005 | 0.001 | 0.012 | 0.001 | 0.004 | 0.001 | 262 | 6.27 |
| 20.6 | 0.101 | 0.001 | 0.007 | 0.001 | 0.001 | 0.000 | 0.008 | 0.001 | 0.001 | 0.001 | 155 | 3.8 |
| 20.8 | 0.057 | 0.000 | 0.004 | 0.000 | 0.000 | 0.000 | 0.005 | 0.000 | 0.000 | 0.000 | 81.1 | 2.04 |
| 21.0 | 0.016 | 0.000 | 0.001 | 0.000 | 0.000 | 0.000 | 0.001 | 0.000 | 0.000 | 0.000 | 34.7 | 0.882 |
| 21.2 | 0.001 | 0.000 | 0.000 | 0.000 | 0.000 | 0.000 | 0.000 | 0.000 | 0.000 | 0.000 | 10.5 | 0.267 |

The peaks at 1.5 keV are below.

| Phase | Binding energy (eV) | In LAK (eV) | Height (b/eV per atom) | Made of |
| --- | --- | --- | --- | --- |
| F3-1 | 1.0 | none | 351 | Ru d 88% |
| F3-1 | 7.0 | none | 428 | Ru d 51%, W d 34% |
| F3-1 | 19.3 | none | 980 | O s 82% |

### RuO2, a competing phase

In r²SCAN, on a 12×8×8 mesh, the Fermi level is at 7.2381 eV. The settings and the last cycles are below, and then, as a sample of VASP's projections, those of the highest filled band at the first k-point. The atoms are 4 O, 2 Ru, in that order.

```
ENCUT = 500
ISMEAR = 0
SIGMA = 0.1
METAGGA = R2SCAN
LORBIT = 1
RWIGS = 0.85 1.45

       N       E                     dE             d eps       ncg     rms          rms(c)
DAV:   6    -0.815137777996E+02    0.30627E-05   -0.27970E-04 11188   0.171E-01    0.119E-02
DAV:   7    -0.815137816264E+02   -0.38267E-05   -0.52168E-06  5064   0.334E-02
   1 F= -.81513782E+02 E0= -.81505302E+02  d E =-.169595E-01

band    29 # energy    6.33269412 # occ.  2.00000000
ion      s     py     pz     px    dxy    dyz    dz2    dxz  x2-y2  fy3x2   fxyz   fyz2    fz3   fxz2   fzx2    fx3    tot
    1  0.002  0.012  0.000  0.012  0.001  0.000  0.002  0.000  0.000  0.000  0.000  0.000  0.000  0.000  0.000  0.000  0.029
    2  0.002  0.012  0.000  0.012  0.001  0.000  0.002  0.000  0.000  0.000  0.000  0.000  0.000  0.000  0.000  0.000  0.029
    3  0.002  0.012  0.000  0.012  0.001  0.000  0.002  0.000  0.000  0.000  0.000  0.000  0.000  0.000  0.000  0.000  0.029
    4  0.002  0.012  0.000  0.012  0.001  0.000  0.002  0.000  0.000  0.000  0.000  0.000  0.000  0.000  0.000  0.000  0.029
    5  0.046  0.000  0.000  0.000  0.028  0.000  0.324  0.000  0.000  0.000  0.000  0.000  0.000  0.000  0.000  0.000  0.399
    6  0.046  0.000  0.000  0.000  0.028  0.000  0.324  0.000  0.000  0.000  0.000  0.000  0.000  0.000  0.000  0.000  0.399
tot    0.099  0.048  0.000  0.048  0.060  0.000  0.657  0.000  0.000  0.000  0.000  0.000  0.000  0.000  0.000  0.000  0.912
```

In LAK, on a 12×8×8 mesh, the Fermi level is at 7.4020 eV. The settings and the last cycles are below, and then, as a sample of VASP's projections, those of the highest filled band at the first k-point. The atoms are 4 O, 2 Ru, in that order.

```
ENCUT = 500
ISMEAR = 0
SIGMA = 0.1
METAGGA = LAK
LORBIT = 1
RWIGS = 0.85 1.45

       N       E                     dE             d eps       ncg     rms          rms(c)
DAV:   7     0.125702764988E+02   -0.12281E-04   -0.67285E-06  5956   0.409E-02    0.616E-03
DAV:   8     0.125702735361E+02   -0.29627E-05   -0.34017E-06  4844   0.223E-02
   1 F= 0.12570274E+02 E0= 0.12578064E+02  d E =-.155802E-01

band    29 # energy    6.51631883 # occ.  2.00000000
ion      s     py     pz     px    dxy    dyz    dz2    dxz  x2-y2  fy3x2   fxyz   fyz2    fz3   fxz2   fzx2    fx3    tot
    1  0.001  0.013  0.000  0.013  0.001  0.000  0.002  0.000  0.000  0.000  0.000  0.000  0.000  0.000  0.000  0.000  0.030
    2  0.001  0.013  0.000  0.013  0.001  0.000  0.002  0.000  0.000  0.000  0.000  0.000  0.000  0.000  0.000  0.000  0.030
    3  0.001  0.013  0.000  0.013  0.001  0.000  0.002  0.000  0.000  0.000  0.000  0.000  0.000  0.000  0.000  0.000  0.030
    4  0.001  0.013  0.000  0.013  0.001  0.000  0.002  0.000  0.000  0.000  0.000  0.000  0.000  0.000  0.000  0.000  0.030
    5  0.045  0.000  0.000  0.000  0.032  0.000  0.322  0.000  0.000  0.000  0.000  0.000  0.000  0.000  0.000  0.000  0.399
    6  0.045  0.000  0.000  0.000  0.032  0.000  0.322  0.000  0.000  0.000  0.000  0.000  0.000  0.000  0.000  0.000  0.399
tot    0.096  0.051  0.000  0.051  0.066  0.000  0.651  0.000  0.000  0.000  0.000  0.000  0.000  0.000  0.000  0.000  0.916
```

The filled states of r²SCAN, per eV and atom, summed from VASP's projections with a Gaussian of standard deviation 0.15 eV, and the two spectra in barns per eV and atom, are below. Rows with next to no filled states are left out.

| Binding energy (eV) | O s | O p | O d | Ru s | Ru p | Ru d | Ru f | At 1.5 keV | At 6 keV |
| --- | --- | --- | --- | --- | --- | --- | --- | --- | --- |
| -0.4 | 0.000 | 0.001 | 0.000 | 0.000 | 0.000 | 0.003 | 0.000 | 39.3 | 0.43 |
| -0.2 | 0.000 | 0.015 | 0.000 | 0.000 | 0.002 | 0.044 | 0.001 | 148 | 1.63 |
| 0.0 | 0.000 | 0.071 | 0.002 | 0.002 | 0.008 | 0.214 | 0.005 | 378 | 4.16 |
| 0.2 | 0.001 | 0.134 | 0.004 | 0.006 | 0.015 | 0.471 | 0.010 | 713 | 7.86 |
| 0.4 | 0.002 | 0.169 | 0.006 | 0.014 | 0.018 | 0.777 | 0.012 | 1060 | 11.6 |
| 0.6 | 0.003 | 0.162 | 0.007 | 0.017 | 0.015 | 1.035 | 0.011 | 1260 | 13.7 |
| 0.8 | 0.003 | 0.129 | 0.007 | 0.011 | 0.011 | 0.913 | 0.009 | 1180 | 12.7 |
| 1.0 | 0.002 | 0.090 | 0.006 | 0.006 | 0.007 | 0.588 | 0.007 | 934 | 9.95 |
| 1.2 | 0.001 | 0.065 | 0.005 | 0.004 | 0.005 | 0.493 | 0.005 | 692 | 7.32 |
| 1.4 | 0.001 | 0.038 | 0.004 | 0.003 | 0.003 | 0.358 | 0.003 | 465 | 4.9 |
| 1.6 | 0.000 | 0.011 | 0.001 | 0.001 | 0.001 | 0.121 | 0.001 | 241 | 2.53 |
| 1.8 | 0.000 | 0.008 | 0.000 | 0.000 | 0.000 | 0.014 | 0.000 | 85.2 | 0.892 |
| 2.0 | 0.000 | 0.031 | 0.000 | 0.000 | 0.000 | 0.001 | 0.000 | 23.3 | 0.236 |
| 2.2 | 0.000 | 0.064 | 0.000 | 0.000 | 0.000 | 0.002 | 0.001 | 14 | 0.137 |
| 2.4 | 0.000 | 0.106 | 0.000 | 0.000 | 0.001 | 0.005 | 0.003 | 24.3 | 0.265 |
| 2.6 | 0.001 | 0.199 | 0.000 | 0.001 | 0.004 | 0.013 | 0.009 | 46.7 | 0.553 |
| 2.8 | 0.001 | 0.340 | 0.000 | 0.002 | 0.008 | 0.029 | 0.020 | 77.7 | 0.97 |
| 3.0 | 0.002 | 0.400 | 0.001 | 0.003 | 0.012 | 0.046 | 0.026 | 110 | 1.44 |
| 3.2 | 0.002 | 0.376 | 0.001 | 0.004 | 0.015 | 0.061 | 0.026 | 141 | 1.93 |
| 3.4 | 0.002 | 0.400 | 0.001 | 0.005 | 0.023 | 0.082 | 0.027 | 169 | 2.44 |
| 3.6 | 0.002 | 0.390 | 0.001 | 0.005 | 0.031 | 0.088 | 0.024 | 194 | 2.88 |
| 3.8 | 0.002 | 0.377 | 0.001 | 0.006 | 0.034 | 0.099 | 0.022 | 222 | 3.31 |
| 4.0 | 0.002 | 0.404 | 0.001 | 0.007 | 0.035 | 0.133 | 0.024 | 260 | 3.82 |
| 4.2 | 0.002 | 0.430 | 0.001 | 0.007 | 0.040 | 0.156 | 0.026 | 302 | 4.46 |
| 4.4 | 0.004 | 0.499 | 0.001 | 0.010 | 0.053 | 0.171 | 0.031 | 338 | 5.16 |
| 4.6 | 0.005 | 0.542 | 0.001 | 0.014 | 0.062 | 0.181 | 0.033 | 356 | 5.63 |
| 4.8 | 0.005 | 0.513 | 0.001 | 0.016 | 0.062 | 0.173 | 0.031 | 341 | 5.53 |
| 5.0 | 0.005 | 0.398 | 0.001 | 0.014 | 0.046 | 0.142 | 0.024 | 300 | 4.89 |
| 5.2 | 0.005 | 0.309 | 0.001 | 0.015 | 0.032 | 0.117 | 0.019 | 259 | 4.25 |
| 5.4 | 0.005 | 0.290 | 0.001 | 0.018 | 0.028 | 0.114 | 0.017 | 239 | 3.97 |
| 5.6 | 0.005 | 0.284 | 0.001 | 0.021 | 0.024 | 0.118 | 0.016 | 236 | 4 |
| 5.8 | 0.005 | 0.292 | 0.001 | 0.027 | 0.022 | 0.123 | 0.015 | 234 | 4.06 |
| 6.0 | 0.005 | 0.269 | 0.001 | 0.029 | 0.021 | 0.112 | 0.013 | 219 | 3.91 |
| 6.2 | 0.004 | 0.226 | 0.000 | 0.027 | 0.017 | 0.096 | 0.010 | 192 | 3.41 |
| 6.4 | 0.003 | 0.150 | 0.000 | 0.017 | 0.010 | 0.073 | 0.006 | 181 | 2.95 |
| 6.6 | 0.001 | 0.131 | 0.000 | 0.008 | 0.010 | 0.086 | 0.003 | 252 | 3.57 |
| 6.8 | 0.001 | 0.328 | 0.001 | 0.015 | 0.024 | 0.247 | 0.005 | 435 | 5.78 |
| 7.0 | 0.001 | 0.617 | 0.002 | 0.031 | 0.043 | 0.472 | 0.007 | 609 | 8.05 |
| 7.2 | 0.001 | 0.556 | 0.002 | 0.027 | 0.043 | 0.418 | 0.005 | 630 | 8.43 |
| 7.4 | 0.002 | 0.395 | 0.001 | 0.025 | 0.031 | 0.298 | 0.005 | 533 | 7.31 |
| 7.6 | 0.002 | 0.335 | 0.001 | 0.030 | 0.023 | 0.256 | 0.005 | 415 | 5.9 |
| 7.8 | 0.001 | 0.218 | 0.000 | 0.023 | 0.014 | 0.167 | 0.003 | 302 | 4.45 |
| 8.0 | 0.001 | 0.135 | 0.000 | 0.018 | 0.008 | 0.104 | 0.002 | 213 | 3.24 |
| 8.2 | 0.001 | 0.115 | 0.000 | 0.017 | 0.005 | 0.091 | 0.002 | 162 | 2.5 |
| 8.4 | 0.001 | 0.096 | 0.000 | 0.015 | 0.003 | 0.081 | 0.001 | 130 | 1.99 |
| 8.6 | 0.000 | 0.071 | 0.000 | 0.011 | 0.001 | 0.063 | 0.000 | 91.9 | 1.38 |
| 8.8 | 0.000 | 0.024 | 0.000 | 0.003 | 0.000 | 0.022 | 0.000 | 48.6 | 0.715 |
| 9.0 | 0.000 | 0.002 | 0.000 | 0.000 | 0.000 | 0.002 | 0.000 | 16.9 | 0.244 |
| 19.0 | 0.001 | 0.000 | 0.000 | 0.000 | 0.000 | 0.000 | 0.000 | 31 | 0.638 |
| 19.2 | 0.031 | 0.000 | 0.000 | 0.000 | 0.003 | 0.001 | 0.002 | 140 | 2.87 |
| 19.4 | 0.222 | 0.000 | 0.000 | 0.000 | 0.019 | 0.007 | 0.011 | 411 | 8.35 |
| 19.6 | 0.695 | 0.001 | 0.000 | 0.002 | 0.057 | 0.037 | 0.027 | 790 | 15.9 |
| 19.8 | 1.027 | 0.001 | 0.000 | 0.005 | 0.076 | 0.076 | 0.033 | 1040 | 20.7 |
| 20.0 | 0.750 | 0.001 | 0.000 | 0.009 | 0.044 | 0.076 | 0.017 | 1030 | 20.5 |
| 20.2 | 0.715 | 0.001 | 0.000 | 0.023 | 0.027 | 0.087 | 0.009 | 914 | 18.3 |
| 20.4 | 0.610 | 0.001 | 0.000 | 0.032 | 0.021 | 0.065 | 0.007 | 739 | 15.1 |
| 20.6 | 0.356 | 0.001 | 0.000 | 0.031 | 0.012 | 0.025 | 0.004 | 515 | 10.9 |
| 20.8 | 0.222 | 0.000 | 0.000 | 0.026 | 0.006 | 0.011 | 0.002 | 320 | 7.08 |
| 21.0 | 0.127 | 0.000 | 0.000 | 0.018 | 0.003 | 0.004 | 0.001 | 185 | 4.26 |
| 21.2 | 0.064 | 0.000 | 0.000 | 0.010 | 0.001 | 0.001 | 0.000 | 96.5 | 2.29 |
| 21.4 | 0.021 | 0.000 | 0.000 | 0.004 | 0.000 | 0.000 | 0.000 | 41.8 | 1.01 |
| 21.6 | 0.003 | 0.000 | 0.000 | 0.000 | 0.000 | 0.000 | 0.000 | 13.4 | 0.329 |

The peaks at 1.5 keV are below. A peak's place in LAK is the energy that has the same share of the electrons above it.

| Phase | Binding energy (eV) | In LAK (eV) | Height (b/eV per atom) | Made of |
| --- | --- | --- | --- | --- |
| RuO2 | 0.6 ± <0.1 | 0.6 | 1260 | Ru d 97% |
| RuO2 | 4.6 ± 0.1 | 4.5 | 356 | Ru d 67%, Ru p 17%, O p 12% |
| RuO2 | 7.1 ± 0.1 | 7.0 | 641 | Ru d 84% |
| RuO2 | 19.9 ± 0.5 | 20.4 | 1060 | O s 85% |

### WO3, a competing phase

In r²SCAN, on a 6×5×4 mesh, the highest filled level is at 2.5894 eV. The settings and the last cycles are below, and then, as a sample of VASP's projections, those of the highest filled band at the first k-point. The atoms are 12 O, 4 W, in that order.

```
ENCUT = 500
ISMEAR = 0
SIGMA = 0.03
METAGGA = R2SCAN
LORBIT = 1
RWIGS = 0.85 1.45

       N       E                     dE             d eps       ncg     rms          rms(c)
DAV:   6    -0.323152077192E+03   -0.33202E-04   -0.12611E-04  8712   0.761E-02    0.106E-01
DAV:   7    -0.323152074860E+03    0.23324E-05   -0.11020E-05  4776   0.328E-02
   1 F= -.32315207E+03 E0= -.32315207E+03  d E =-.520975E-19

band    64 # energy    2.58937691 # occ.  2.00000000
ion      s     py     pz     px    dxy    dyz    dz2    dxz  x2-y2  fy3x2   fxyz   fyz2    fz3   fxz2   fzx2    fx3    tot
    1  0.000  0.046  0.000  0.037  0.000  0.000  0.000  0.000  0.000  0.000  0.000  0.000  0.000  0.000  0.000  0.000  0.084
    2  0.000  0.049  0.000  0.046  0.000  0.000  0.000  0.000  0.000  0.000  0.000  0.000  0.000  0.000  0.000  0.000  0.095
    3  0.000  0.046  0.000  0.037  0.000  0.000  0.000  0.000  0.000  0.000  0.000  0.000  0.000  0.000  0.000  0.000  0.084
    4  0.000  0.046  0.000  0.037  0.000  0.000  0.000  0.000  0.000  0.000  0.000  0.000  0.000  0.000  0.000  0.000  0.084
    5  0.000  0.049  0.000  0.046  0.000  0.000  0.000  0.000  0.000  0.000  0.000  0.000  0.000  0.000  0.000  0.000  0.095
    6  0.000  0.049  0.000  0.046  0.000  0.000  0.000  0.000  0.000  0.000  0.000  0.000  0.000  0.000  0.000  0.000  0.095
    7  0.000  0.046  0.000  0.037  0.000  0.000  0.000  0.000  0.000  0.000  0.000  0.000  0.000  0.000  0.000  0.000  0.084
    8  0.000  0.049  0.000  0.046  0.000  0.000  0.000  0.000  0.000  0.000  0.000  0.000  0.000  0.000  0.000  0.000  0.095
    9  0.000  0.000  0.000  0.007  0.000  0.000  0.000  0.000  0.000  0.000  0.000  0.000  0.000  0.000  0.000  0.000  0.007
   10  0.000  0.000  0.000  0.007  0.000  0.000  0.000  0.000  0.000  0.000  0.000  0.000  0.000  0.000  0.000  0.000  0.007
   11  0.000  0.000  0.000  0.007  0.000  0.000  0.000  0.000  0.000  0.000  0.000  0.000  0.000  0.000  0.000  0.000  0.007
   12  0.000  0.000  0.000  0.007  0.000  0.000  0.000  0.000  0.000  0.000  0.000  0.000  0.000  0.000  0.000  0.000  0.007
   13  0.003  0.000  0.000  0.000  0.000  0.001  0.001  0.000  0.000  0.000  0.000  0.000  0.000  0.000  0.000  0.001  0.007
   14  0.003  0.000  0.000  0.000  0.000  0.001  0.001  0.000  0.000  0.000  0.000  0.000  0.000  0.000  0.000  0.001  0.007
   15  0.003  0.000  0.000  0.000  0.000  0.001  0.001  0.000  0.000  0.000  0.000  0.000  0.000  0.000  0.000  0.001  0.007
   16  0.003  0.000  0.000  0.000  0.000  0.001  0.001  0.000  0.000  0.000  0.000  0.000  0.000  0.000  0.000  0.001  0.007
tot    0.014  0.378  0.002  0.362  0.001  0.003  0.003  0.001  0.002  0.002  0.000  0.000  0.000  0.001  0.000  0.004  0.771
```

In LAK, on a 6×5×4 mesh, the highest filled level is at 2.7259 eV. The settings and the last cycles are below, and then, as a sample of VASP's projections, those of the highest filled band at the first k-point. The atoms are 12 O, 4 W, in that order.

```
ENCUT = 500
ISMEAR = 0
SIGMA = 0.03
METAGGA = LAK
LORBIT = 1
RWIGS = 0.85 1.45

       N       E                     dE             d eps       ncg     rms          rms(c)
DAV:   6     0.823754849596E+02   -0.94763E-04   -0.28422E-04 10592   0.131E-01    0.155E-01
DAV:   7     0.823754760941E+02   -0.88655E-05   -0.11508E-05  4840   0.308E-02
   1 F= 0.82375476E+02 E0= 0.82375476E+02  d E =-.267395E-22

band    64 # energy    2.72590736 # occ.  2.00000000
ion      s     py     pz     px    dxy    dyz    dz2    dxz  x2-y2  fy3x2   fxyz   fyz2    fz3   fxz2   fzx2    fx3    tot
    1  0.000  0.046  0.000  0.038  0.000  0.000  0.000  0.000  0.000  0.000  0.000  0.000  0.000  0.000  0.000  0.000  0.084
    2  0.000  0.048  0.000  0.045  0.000  0.000  0.000  0.000  0.000  0.000  0.000  0.000  0.000  0.000  0.000  0.000  0.094
    3  0.000  0.046  0.000  0.038  0.000  0.000  0.000  0.000  0.000  0.000  0.000  0.000  0.000  0.000  0.000  0.000  0.084
    4  0.000  0.046  0.000  0.038  0.000  0.000  0.000  0.000  0.000  0.000  0.000  0.000  0.000  0.000  0.000  0.000  0.084
    5  0.000  0.048  0.000  0.045  0.000  0.000  0.000  0.000  0.000  0.000  0.000  0.000  0.000  0.000  0.000  0.000  0.094
    6  0.000  0.048  0.000  0.045  0.000  0.000  0.000  0.000  0.000  0.000  0.000  0.000  0.000  0.000  0.000  0.000  0.094
    7  0.000  0.046  0.000  0.038  0.000  0.000  0.000  0.000  0.000  0.000  0.000  0.000  0.000  0.000  0.000  0.000  0.084
    8  0.000  0.048  0.000  0.045  0.000  0.000  0.000  0.000  0.000  0.000  0.000  0.000  0.000  0.000  0.000  0.000  0.094
    9  0.000  0.000  0.000  0.007  0.000  0.000  0.000  0.000  0.000  0.000  0.000  0.000  0.000  0.000  0.000  0.000  0.008
   10  0.000  0.000  0.000  0.007  0.000  0.000  0.000  0.000  0.000  0.000  0.000  0.000  0.000  0.000  0.000  0.000  0.008
   11  0.000  0.000  0.000  0.007  0.000  0.000  0.000  0.000  0.000  0.000  0.000  0.000  0.000  0.000  0.000  0.000  0.008
   12  0.000  0.000  0.000  0.007  0.000  0.000  0.000  0.000  0.000  0.000  0.000  0.000  0.000  0.000  0.000  0.000  0.008
   13  0.003  0.000  0.000  0.000  0.000  0.001  0.001  0.000  0.000  0.000  0.000  0.000  0.000  0.000  0.000  0.001  0.007
   14  0.003  0.000  0.000  0.000  0.000  0.001  0.001  0.000  0.000  0.000  0.000  0.000  0.000  0.000  0.000  0.001  0.007
   15  0.003  0.000  0.000  0.000  0.000  0.001  0.001  0.000  0.000  0.000  0.000  0.000  0.000  0.000  0.000  0.001  0.007
   16  0.003  0.000  0.000  0.000  0.000  0.001  0.001  0.000  0.000  0.000  0.000  0.000  0.000  0.000  0.000  0.001  0.007
tot    0.014  0.377  0.002  0.361  0.001  0.003  0.003  0.001  0.002  0.002  0.000  0.000  0.000  0.001  0.000  0.004  0.769
```

The filled states of r²SCAN, per eV and atom, summed from VASP's projections with a Gaussian of standard deviation 0.15 eV, and the two spectra in barns per eV and atom, are below. Rows with next to no filled states are left out.

| Binding energy (eV) | O s | O p | W s | W p | W d | W f | At 1.5 keV | At 6 keV |
| --- | --- | --- | --- | --- | --- | --- | --- | --- |
| -0.4 | 0.000 | 0.001 | 0.000 | 0.000 | 0.000 | 0.000 | 2.98 | 0.0549 |
| -0.2 | 0.000 | 0.031 | 0.000 | 0.000 | 0.000 | 0.001 | 12.8 | 0.239 |
| 0.0 | 0.001 | 0.229 | 0.001 | 0.002 | 0.003 | 0.005 | 34.4 | 0.664 |
| 0.2 | 0.001 | 0.548 | 0.002 | 0.006 | 0.007 | 0.016 | 62.9 | 1.26 |
| 0.4 | 0.002 | 0.697 | 0.003 | 0.009 | 0.012 | 0.026 | 86.4 | 1.79 |
| 0.6 | 0.002 | 0.676 | 0.002 | 0.009 | 0.015 | 0.031 | 102 | 2.22 |
| 0.8 | 0.003 | 0.706 | 0.002 | 0.010 | 0.022 | 0.041 | 119 | 2.7 |
| 1.0 | 0.005 | 0.785 | 0.003 | 0.013 | 0.031 | 0.050 | 134 | 3.24 |
| 1.2 | 0.006 | 0.686 | 0.003 | 0.014 | 0.036 | 0.045 | 137 | 3.57 |
| 1.4 | 0.005 | 0.484 | 0.003 | 0.013 | 0.034 | 0.032 | 130 | 3.65 |
| 1.6 | 0.004 | 0.368 | 0.002 | 0.014 | 0.039 | 0.025 | 122 | 3.78 |
| 1.8 | 0.002 | 0.219 | 0.002 | 0.017 | 0.029 | 0.015 | 128 | 4.44 |
| 2.0 | 0.002 | 0.249 | 0.003 | 0.035 | 0.042 | 0.017 | 170 | 6.26 |
| 2.2 | 0.003 | 0.380 | 0.005 | 0.045 | 0.087 | 0.022 | 242 | 8.91 |
| 2.4 | 0.004 | 0.439 | 0.008 | 0.047 | 0.118 | 0.021 | 315 | 11.4 |
| 2.6 | 0.005 | 0.507 | 0.012 | 0.057 | 0.145 | 0.022 | 362 | 13.1 |
| 2.8 | 0.006 | 0.482 | 0.012 | 0.055 | 0.147 | 0.019 | 371 | 13.3 |
| 3.0 | 0.005 | 0.394 | 0.009 | 0.041 | 0.135 | 0.014 | 353 | 12.5 |
| 3.2 | 0.005 | 0.360 | 0.010 | 0.033 | 0.135 | 0.012 | 335 | 11.6 |
| 3.4 | 0.005 | 0.338 | 0.011 | 0.029 | 0.134 | 0.011 | 326 | 11.2 |
| 3.6 | 0.006 | 0.328 | 0.011 | 0.027 | 0.137 | 0.010 | 323 | 11 |
| 3.8 | 0.005 | 0.295 | 0.011 | 0.021 | 0.134 | 0.009 | 326 | 11 |
| 4.0 | 0.006 | 0.328 | 0.016 | 0.022 | 0.154 | 0.010 | 330 | 11.2 |
| 4.2 | 0.006 | 0.297 | 0.016 | 0.022 | 0.140 | 0.010 | 321 | 10.9 |
| 4.4 | 0.004 | 0.236 | 0.011 | 0.016 | 0.120 | 0.008 | 319 | 10.8 |
| 4.6 | 0.004 | 0.282 | 0.012 | 0.019 | 0.153 | 0.008 | 355 | 11.9 |
| 4.8 | 0.005 | 0.369 | 0.018 | 0.023 | 0.205 | 0.011 | 394 | 13.2 |
| 5.0 | 0.004 | 0.332 | 0.019 | 0.018 | 0.187 | 0.008 | 378 | 12.7 |
| 5.2 | 0.003 | 0.245 | 0.022 | 0.013 | 0.134 | 0.006 | 316 | 10.9 |
| 5.4 | 0.003 | 0.180 | 0.027 | 0.010 | 0.091 | 0.005 | 273 | 9.66 |
| 5.6 | 0.004 | 0.211 | 0.032 | 0.011 | 0.118 | 0.005 | 280 | 9.98 |
| 5.8 | 0.004 | 0.234 | 0.032 | 0.012 | 0.144 | 0.005 | 304 | 10.7 |
| 6.0 | 0.003 | 0.212 | 0.031 | 0.008 | 0.136 | 0.004 | 320 | 11.1 |
| 6.2 | 0.002 | 0.212 | 0.025 | 0.005 | 0.155 | 0.003 | 335 | 11.3 |
| 6.4 | 0.001 | 0.239 | 0.024 | 0.004 | 0.192 | 0.003 | 320 | 10.7 |
| 6.6 | 0.000 | 0.157 | 0.016 | 0.002 | 0.129 | 0.001 | 232 | 7.65 |
| 6.8 | 0.000 | 0.030 | 0.003 | 0.000 | 0.025 | 0.000 | 109 | 3.59 |
| 7.0 | 0.000 | 0.001 | 0.000 | 0.000 | 0.001 | 0.000 | 31 | 1.01 |
| 16.6 | 0.001 | 0.000 | 0.000 | 0.000 | 0.000 | 0.000 | 37 | 0.933 |
| 16.8 | 0.028 | 0.000 | 0.000 | 0.003 | 0.001 | 0.001 | 170 | 4.28 |
| 17.0 | 0.289 | 0.001 | 0.002 | 0.031 | 0.010 | 0.012 | 462 | 11.6 |
| 17.2 | 0.759 | 0.003 | 0.008 | 0.076 | 0.033 | 0.031 | 785 | 19.7 |
| 17.4 | 0.771 | 0.004 | 0.010 | 0.069 | 0.050 | 0.029 | 931 | 23.3 |
| 17.6 | 0.622 | 0.004 | 0.009 | 0.044 | 0.064 | 0.018 | 921 | 22.8 |
| 17.8 | 0.629 | 0.004 | 0.010 | 0.034 | 0.086 | 0.014 | 893 | 21.9 |
| 18.0 | 0.628 | 0.004 | 0.013 | 0.024 | 0.101 | 0.010 | 848 | 20.7 |
| 18.2 | 0.518 | 0.003 | 0.020 | 0.015 | 0.078 | 0.007 | 742 | 18.2 |
| 18.4 | 0.417 | 0.002 | 0.032 | 0.010 | 0.045 | 0.006 | 606 | 15.1 |
| 18.6 | 0.370 | 0.002 | 0.039 | 0.007 | 0.029 | 0.005 | 470 | 11.9 |
| 18.8 | 0.242 | 0.001 | 0.031 | 0.003 | 0.013 | 0.003 | 318 | 8.14 |
| 19.0 | 0.100 | 0.000 | 0.015 | 0.001 | 0.003 | 0.001 | 168 | 4.36 |
| 19.2 | 0.023 | 0.000 | 0.004 | 0.000 | 0.000 | 0.000 | 65.5 | 1.71 |
| 19.4 | 0.002 | 0.000 | 0.000 | 0.000 | 0.000 | 0.000 | 17.8 | 0.469 |

The peaks at 1.5 keV are below. A peak's place in LAK is the energy that has the same share of the electrons above it.

| Phase | Binding energy (eV) | In LAK (eV) | Height (b/eV per atom) | Made of |
| --- | --- | --- | --- | --- |
| WO3 | 2.7 ± <0.1 | 2.7 | 372 | W d 68%, W p 18%, O p 10% |
| WO3 | 4.9 ± <0.1 | 4.9 | 395 | W d 82% |
| WO3 | 6.3 ± 0.1 | 6.4 | 335 | W d 86% |
| WO3 | 17.5 ± 0.5 | 18.0 | 935 | O s 81%, W d 11% |

### O2, a competing phase

In r²SCAN, on a 10×11×8 mesh, the highest filled level is at -2.1627 eV. The settings and the last cycles are below, and then, as a sample of VASP's projections, those of the highest filled band of spin up at the first k-point. The atoms are 2 O, in that order.

```
ENCUT = 500
ISMEAR = 0
SIGMA = 0.03
ISPIN = 2
METAGGA = R2SCAN
LORBIT = 1
RWIGS = 0.85

       N       E                     dE             d eps       ncg     rms          rms(c)
DAV:  17    -0.120735018089E+02    0.27115E-05   -0.23316E-07 14752   0.711E-03    0.202E-03
DAV:  18    -0.120735007994E+02    0.10095E-05   -0.36690E-07 13558   0.654E-03
   1 F= -.12073501E+02 E0= -.12073501E+02  d E =-.182520E-24  mag=     2.0000

band     7 # energy   -2.29905400 # occ.  1.00000000
ion      s     py     pz     px    dxy    dyz    dz2    dxz  x2-y2    tot
    1  0.000  0.393  0.000  0.000  0.001  0.004  0.000  0.000  0.000  0.398
    2  0.000  0.393  0.000  0.000  0.001  0.004  0.000  0.000  0.000  0.398
tot    0.000  0.786  0.000  0.000  0.001  0.009  0.000  0.000  0.000  0.796
```

In LAK, on a 10×11×8 mesh, the highest filled level is at -2.2386 eV. The settings and the last cycles are below, and then, as a sample of VASP's projections, those of the highest filled band of spin up at the first k-point. The atoms are 2 O, in that order.

```
ENCUT = 500
ISMEAR = 0
SIGMA = 0.03
ISPIN = 2
METAGGA = LAK
LORBIT = 1
RWIGS = 0.85

       N       E                     dE             d eps       ncg     rms          rms(c)
DAV:  18    -0.964631206113E+01    0.29680E-05   -0.21204E-07 20380   0.697E-03    0.412E-04
DAV:  19    -0.964631377295E+01   -0.17118E-05   -0.49729E-08 13702   0.263E-03
   1 F= -.96463138E+01 E0= -.96463138E+01  d E =-.449050E-34  mag=     2.0000

band     7 # energy   -2.37788592 # occ.  1.00000000
ion      s     py     pz     px    dxy    dyz    dz2    dxz  x2-y2    tot
    1  0.000  0.392  0.000  0.000  0.001  0.004  0.000  0.000  0.000  0.397
    2  0.000  0.392  0.000  0.000  0.001  0.004  0.000  0.000  0.000  0.397
tot    0.000  0.785  0.000  0.000  0.001  0.009  0.000  0.000  0.000  0.795
```

The filled states of r²SCAN, per eV and atom, summed from VASP's projections with a Gaussian of standard deviation 0.15 eV, and the two spectra in barns per eV and atom, are below. Rows with next to no filled states are left out.

| Binding energy (eV) | O s | O p | O d | At 1.5 keV | At 6 keV |
| --- | --- | --- | --- | --- | --- |
| -0.4 | 0.000 | 0.002 | 0.000 | 3.67 | 0.0181 |
| -0.2 | 0.000 | 0.050 | 0.001 | 16.2 | 0.08 |
| 0.0 | 0.000 | 0.432 | 0.006 | 43.2 | 0.214 |
| 0.2 | 0.000 | 1.141 | 0.015 | 71.3 | 0.354 |
| 0.4 | 0.001 | 1.142 | 0.015 | 76.7 | 0.382 |
| 0.6 | 0.001 | 0.714 | 0.010 | 56.9 | 0.285 |
| 0.8 | 0.000 | 0.275 | 0.004 | 30 | 0.151 |
| 1.0 | 0.000 | 0.044 | 0.001 | 11 | 0.0555 |
| 1.2 | 0.000 | 0.002 | 0.000 | 2.64 | 0.0134 |
| 3.8 | 0.000 | 0.008 | 0.000 | 5.58 | 0.0284 |
| 4.0 | 0.000 | 0.124 | 0.003 | 18.3 | 0.0939 |
| 4.2 | 0.001 | 0.507 | 0.012 | 37.3 | 0.194 |
| 4.4 | 0.001 | 0.755 | 0.018 | 50.1 | 0.268 |
| 4.6 | 0.002 | 0.592 | 0.014 | 49.7 | 0.282 |
| 4.8 | 0.004 | 0.428 | 0.010 | 44.1 | 0.273 |
| 5.0 | 0.005 | 0.453 | 0.010 | 40.8 | 0.277 |
| 5.2 | 0.004 | 0.419 | 0.009 | 39.5 | 0.317 |
| 5.4 | 0.009 | 0.242 | 0.005 | 45.5 | 0.493 |
| 5.6 | 0.036 | 0.324 | 0.005 | 63.3 | 0.824 |
| 5.8 | 0.053 | 0.445 | 0.007 | 78.9 | 1.08 |
| 6.0 | 0.047 | 0.407 | 0.006 | 77.7 | 1.07 |
| 6.2 | 0.034 | 0.308 | 0.005 | 66.1 | 0.89 |
| 6.4 | 0.022 | 0.222 | 0.004 | 66.3 | 0.831 |
| 6.6 | 0.033 | 0.487 | 0.009 | 96.4 | 1.09 |
| 6.8 | 0.063 | 1.294 | 0.023 | 135 | 1.43 |
| 7.0 | 0.051 | 1.384 | 0.025 | 137 | 1.35 |
| 7.2 | 0.020 | 0.779 | 0.014 | 103 | 0.933 |
| 7.4 | 0.009 | 0.592 | 0.011 | 72.3 | 0.584 |
| 7.6 | 0.010 | 0.676 | 0.012 | 54.6 | 0.408 |
| 7.8 | 0.005 | 0.371 | 0.007 | 35.2 | 0.256 |
| 8.0 | 0.001 | 0.059 | 0.001 | 15.1 | 0.109 |
| 8.2 | 0.000 | 0.002 | 0.000 | 3.93 | 0.0281 |
| 11.8 | 0.001 | 0.000 | 0.000 | 31.2 | 0.606 |
| 12.0 | 0.031 | 0.005 | 0.000 | 136 | 2.63 |
| 12.2 | 0.280 | 0.041 | 0.002 | 343 | 6.65 |
| 12.4 | 0.665 | 0.099 | 0.005 | 516 | 9.99 |
| 12.6 | 0.525 | 0.079 | 0.004 | 469 | 9.08 |
| 12.8 | 0.164 | 0.025 | 0.001 | 262 | 5.09 |
| 13.0 | 0.020 | 0.003 | 0.000 | 91.6 | 1.77 |
| 13.2 | 0.001 | 0.000 | 0.000 | 19.9 | 0.386 |
| 14.4 | 0.019 | 0.002 | 0.000 | 125 | 2.42 |
| 14.6 | 0.243 | 0.030 | 0.003 | 346 | 6.71 |
| 14.8 | 0.733 | 0.091 | 0.008 | 551 | 10.7 |
| 15.0 | 0.596 | 0.074 | 0.007 | 510 | 9.91 |
| 15.2 | 0.151 | 0.019 | 0.002 | 277 | 5.38 |
| 15.4 | 0.012 | 0.002 | 0.000 | 89.3 | 1.73 |
| 25.4 | 0.001 | 0.000 | 0.000 | 51.2 | 0.984 |
| 25.6 | 0.046 | 0.013 | 0.002 | 218 | 4.2 |
| 25.8 | 0.490 | 0.139 | 0.019 | 509 | 9.79 |
| 26.0 | 0.956 | 0.270 | 0.037 | 648 | 12.5 |
| 26.2 | 0.351 | 0.099 | 0.013 | 452 | 8.69 |
| 26.4 | 0.025 | 0.007 | 0.001 | 173 | 3.32 |
| 26.8 | 0.001 | 0.000 | 0.000 | 54.9 | 1.06 |
| 27.0 | 0.044 | 0.010 | 0.001 | 221 | 4.25 |
| 27.2 | 0.492 | 0.116 | 0.015 | 521 | 10 |
| 27.4 | 0.999 | 0.236 | 0.030 | 672 | 13 |
| 27.6 | 0.375 | 0.089 | 0.011 | 473 | 9.13 |
| 27.8 | 0.027 | 0.006 | 0.001 | 182 | 3.51 |

The peaks at 1.5 keV are below. A peak's place in LAK is the energy that has the same share of the electrons above it.

| Phase | Binding energy (eV) | In LAK (eV) | Height (b/eV per atom) | Made of |
| --- | --- | --- | --- | --- |
| O2 | 0.3 ± <0.1 | 0.3 | 77.7 | O p 99% |
| O2 | 4.5 ± <0.1 | 4.5 | 51.3 | O p 96% |
| O2 | 5.9 ± 0.1 | 5.8 | 80.5 | O s 61%, O p 39% |
| O2 | 6.9 ± 0.1 | 7.0 | 142 | O p 64%, O s 36% |
| O2 | 12.5 ± 0.3 | 12.8 | 523 | O s 99% |
| O2 | 14.9 ± 0.5 | 15.4 | 567 | O s 99% |
| O2 | 26.0 ± 0.3 | 26.3 | 648 | O s 98% |
| O2 | 27.4 ± 0.5 | 27.9 | 672 | O s 98% |

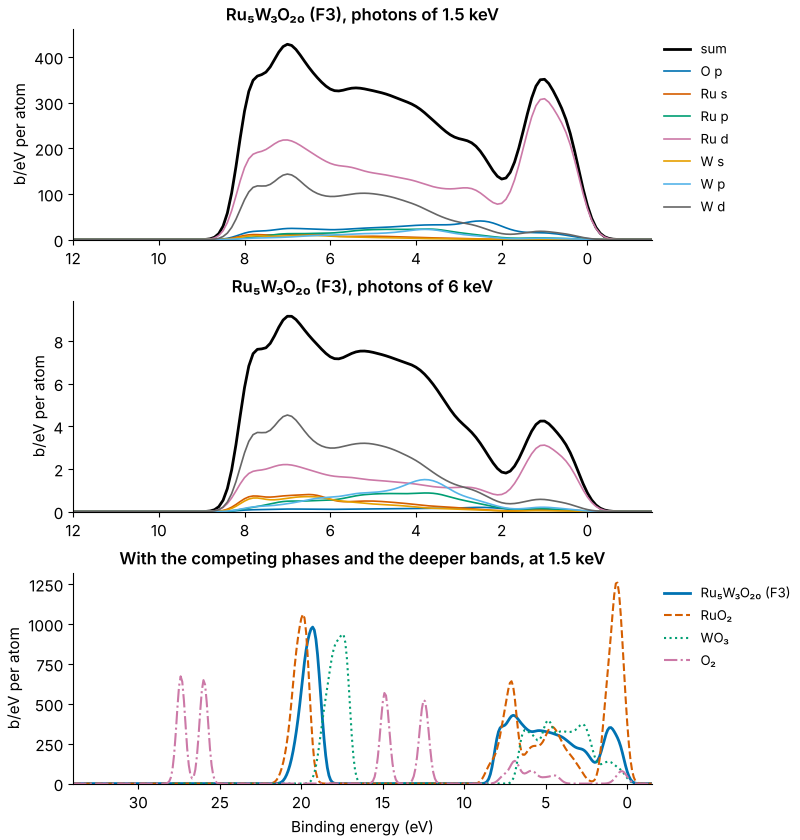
The valence photoemission of Ru5W3O20 (F3) in r²SCAN+U (with no U in RuO2) without spin–orbit coupling, by orbital at two photon energies, and beside its competing phases. Each crystal's energies are counted from its own valence top, or Fermi level if it has no gap, and lines are drawn 0.6 eV wide. The first two panels are scaled to the upper band, so a deeper peak may run off them.

Each is the whole time from the start to the converged result. Like runs can differ several times over from one machine to another.

```
```

